# Simulated properties of TiMn2Se4O2, polymorph F2

The nominal charges in TiMn2Se4O2 are Ti +4, Mn +4, Se -2 and O -2. A structure search gave the polymorphs and their orderings their names. “The learned potential” is the interatomic potential of that search. Our DFT code, like VASP, is a plane-wave DFT code. r²SCAN+EpsX is a hybrid whose share of exact exchange is set by the crystal's calculated ε∞. These logs supplement a report on the compound, whose other calculations supply the inputs that aren't derived here.

F2-1, one ordering of polymorph F2, as relaxed in r²SCAN+rVV10 with no U, in fractional coordinates:
P21; a 7.025, b 5.183, c 27.281, α 90.0, β 93.4, γ 90.0
Ti 2a 0.384 0.476 0.968
Ti 2a 0.705 0.493 0.306
Ti 2a 0.962 0.993 0.366
Mn 2a 0.052 0.608 0.038
Mn 2a 0.079 0.507 0.830
Mn 2a 0.196 0.480 0.322
Mn 2a 0.415 0.487 0.172
Mn 2a 0.258 0.001 0.498
Mn 2a 0.471 0.980 0.349
Se 2a 0.673 0.698 0.116
Se 2a 0.814 0.312 0.881
Se 2a 0.847 0.323 0.094
Se 2a 0.629 0.670 0.903
Se 2a 0.006 0.692 0.444
Se 2a 0.159 0.293 0.229
Se 2a 0.200 0.327 0.424
Se 2a 0.509 0.792 0.442
Se 2a 0.945 0.646 0.237
Se 2a 0.659 0.186 0.227
Se 2a 0.722 0.147 0.434
Se 2a 0.468 0.819 0.247
O 2a 0.854 0.876 0.014
O 2a 0.567 0.249 0.991
O 2a 0.182 0.862 0.344
O 2a 0.485 0.361 0.327
O 2a 0.749 0.811 0.340
O 2a 0.919 0.311 0.332
Ti has 5 Se/O at 1.81–2.72 Å (uncounted ones from 2.81); Mn has 4 or 6 Se/O at 2.01–2.96 Å (uncounted ones from 2.93); Se–Se contacts of 2.36–2.41 Å.
By those neighbours, the Ti polyhedra share corners with one another and form chains; the Mn polyhedra share corners with one another and form a three-dimensional network. All the bonds between cations and anions together form a three-dimensional network.

A calculation below may use another cell or other axes, or relax the structure again.

## Magnetism of TiMn2Se4O2, polymorph F2

These runs look for the magnetic ground state. They fix a Hubbard U, try several fillings of the open shells, and go on to compare spin orders where there are any to compare.

Starting structure, polymorph F2 (state F2-1), as r²SCAN+rVV10 relaxed it
atoms  volume (Å³ an atom)
54     18.365

Our DFT code, linear response in r²SCAN+U, polymorph F2, in a first state, with U in = Mn 4.0 eV, cell repeated 1×1×1
Crystal: 54 atoms, lattice volume = 991.690 Å³
Mn (atom 18 and its equivalents): n₀ = 5.1956, χ₀ = -0.0597 eV⁻¹, χ = -0.0492 eV⁻¹, U = 3.593 eV
Mn (atom 19 and its equivalents): n₀ = 5.2375, χ₀ = -0.0764 eV⁻¹, χ = -0.0603 eV⁻¹, U = 3.489 eV
Mn (atom 22 and its equivalents): n₀ = 5.1915, χ₀ = -0.0568 eV⁻¹, χ = -0.0472 eV⁻¹, U = 3.565 eV
Mn (atom 23 and its equivalents): n₀ = 5.2335, χ₀ = -0.0738 eV⁻¹, χ = -0.0590 eV⁻¹, U = 3.402 eV
Mn (atom 24 and its equivalents): n₀ = 5.2338, χ₀ = -0.0754 eV⁻¹, χ = -0.0599 eV⁻¹, U = 3.437 eV
Mn (atom 25 and its equivalents): n₀ = 5.1917, χ₀ = -0.0568 eV⁻¹, χ = -0.0473 eV⁻¹, U = 3.565 eV

Our DFT code, linear response in r²SCAN+U, polymorph F2, in the lowest state of the search below, with U in = Mn 3.51 eV, cell repeated 1×1×1
Crystal: 54 atoms, lattice volume = 991.690 Å³
Mn (atom 18 and its equivalents): n₀ = 5.2041, χ₀ = -0.0643 eV⁻¹, χ = -0.0521 eV⁻¹, U = 3.664 eV
Mn (atom 19 and its equivalents): n₀ = 5.2492, χ₀ = -0.0825 eV⁻¹, χ = -0.0638 eV⁻¹, U = 3.553 eV
Mn (atom 22 and its equivalents): n₀ = 5.1999, χ₀ = -0.0612 eV⁻¹, χ = -0.0501 eV⁻¹, U = 3.647 eV
Mn (atom 23 and its equivalents): n₀ = 5.2451, χ₀ = -0.0796 eV⁻¹, χ = -0.0624 eV⁻¹, U = 3.466 eV
Mn (atom 24 and its equivalents): n₀ = 5.2456, χ₀ = -0.0815 eV⁻¹, χ = -0.0634 eV⁻¹, U = 3.502 eV
Mn (atom 25 and its equivalents): n₀ = 5.2001, χ₀ = -0.0613 eV⁻¹, χ = -0.0501 eV⁻¹, U = 3.647 eV

U by element, polymorph F2. The U used comes from the state before the last search, as the mean over that element's sites, and the last column is how far it moves when recalculated in that search's lowest state
element  U used (eV)  from             change (eV)
Mn       3.51         linear response  0.07

Occupation-matrix control in r²SCAN+U, polymorph F2, Mn with 3 electrons: 12 of 12 starts converged, and the lowest 10 end within 1 meV an ion of each other
above lowest (eV an ion)  gap (eV)  moments (μB)
0.0000                    0.72      Mn |m| 4.04 to 4.50

Our DFT code, U-ramping in r²SCAN+U, polymorph F2 (some columns)
ramp step   1: up U = 0.0000 eV  F+E_penalty+E_count = -200214.48653970 eV  (n_scf = 29, accepted)
ramp step   2: up U = 0.2500 eV  F+E_penalty+E_count = -200213.90529631 eV  (n_scf = 12, accepted)
ramp step   3: up U = 0.5000 eV  F+E_penalty+E_count = -200213.33973703 eV  (n_scf = 12, accepted)
ramp step   4: up U = 1.0000 eV  F+E_penalty+E_count = -200212.25316759 eV  (n_scf = 13, accepted)
ramp step   5: up U = 1.5000 eV  F+E_penalty+E_count = -200211.22227543 eV  (n_scf = 13, accepted)
ramp step   6: up U = 2.2500 eV  F+E_penalty+E_count = -200209.77183468 eV  (n_scf = 13, accepted)
ramp step   7: up U = 3.0000 eV  F+E_penalty+E_count = -200208.42650318 eV  (n_scf = 13, accepted)
ramp step   8: up U = 3.5100 eV  F+E_penalty+E_count = -200207.56673197 eV  (n_scf = 13, accepted)

The routes to the ground state at that U, polymorph F2. Each is named for its start, which the run is free to leave. The fillings tried have the nominal charge's count of electrons, or one within an electron of it. Where none of them beat the state that the search began with, an element's lowest filling is that state's
route                          E (eV)         gap (eV)  moments (μB)
lowest of all                  -200207.83646  1.021     Mn |m| 4.02 to 4.49
each element's lowest filling  -200207.56672  0.718     Mn |m| 4.04 to 4.50
Our code's search              -200207.83646  1.021     Mn |m| 4.02 to 4.49
U-ramping                      -200207.56673  0.717     Mn |m| 4.04 to 4.50

The state that goes on, after relaxation of the cell and atoms in r²SCAN+U+D4, polymorph F2
state      atoms  volume (Å³ an atom)  space group  E (eV)         gap (eV)  moments (μB)
filling 1  54     18.881               P2_1         -200214.45616  0.867     Mn |m| 4.10 to 4.55

The primitive cell to which the supercells and wavevectors below refer, and its spins, polymorph F2
a =   0.0002  -5.2238  -0.0002  (Å; length 5.224)
b =  -7.1104   0.0002  -0.0242  (Å; length 7.110)
c =   1.6358  -0.0011 -27.4438  (Å; length 27.492)
element  fractional position   moment (μB)
Mn       0.8832 0.9490 0.9615  +4.10
Mn       0.9901 0.9208 0.1700  +4.52
Mn       0.4900 0.0785 0.8302  +4.52
Mn       0.3833 0.0505 0.0386  +4.10
Mn       0.0203 0.8029 0.6770  +4.20
Mn       0.0140 0.5823 0.8276  +4.55
Mn       0.4990 0.7416 0.5024  +4.54
Mn       0.5212 0.5283 0.6517  +4.20
Mn       0.0213 0.4708 0.3484  +4.20
Mn       0.9991 0.2576 0.4977  +4.54
Mn       0.5140 0.4169 0.1725  +4.55
Mn       0.5206 0.1963 0.3231  +4.20

Collinear spin orders in r²SCAN+U, polymorph F2: the lowest 14 of 32, each against parallel spins in its own supercell (rows of the matrix on the primitive cell)
supercell    spins                     above parallel (meV a primitive cell)  gap (eV)
100/010/001  uudduudduudd              -214.957                               1.10
100/010/001  ududdduudduu              -207.658                               1.09
100/010/001  uudddudududu              -194.687                               1.08
100/010/001  udududududud              -188.125                               1.07
100/010/001  uudduddduuud              -179.786                               0.99
100/010/001  uuddduududdu              -168.649                               1.08
100/010/001  udduuuudduuu              -166.416                               0.98
100/010/001  uudduuuudddd              -161.880                               1.10
100/010/001  udududduduud              -161.323                               1.07
100/010/001  uuuuddduuddd              -159.277                               0.98
100/010/001  ududdddduuuu              -155.323                               1.09
101/010/002  duddududduudududdudududu  -154.546                               1.01
101/010/002  uuudduuuduuddddduddddddu  -151.517                               1.05
101/010/002  duduuudduudddduuddududuu  -142.428                               1.04

The order that is called the lowest from here on, polymorph F2
uudduudduudd in 100/010/001

Heisenberg fit, E = −Σ J s·s′ over pairs of unit spins within 7.0 Å, polymorph F2: 32 orders, rms energy 141.422 meV, rms miss of an order that is left out 3.846 meV
pair   distance (Å)  pairs a cell  J (meV)  error (meV)
Mn–Mn  3.31–3.32     4             -4.436   0.261
Mn–Mn  3.42–3.42     2             -7.635   0.369
Mn–Mn  4.30–4.36     8             -2.877   0.168
Mn–Mn  4.44–4.51     12            -3.424   0.153
Mn–Mn  4.93–4.93     2             -2.485   0.375
Mn–Mn  5.16–5.22     16            -0.612   0.073
Mn–Mn  5.31–5.32     4             -3.256   0.179
Mn–Mn  5.41–5.47     4             -1.681   0.318
Mn–Mn  5.51–5.52     4             -0.089   0.314
Mn–Mn  5.77–5.86     6             -0.588   0.212
Mn–Mn  6.01–6.10     10            -0.126   0.085
Mn–Mn  6.31–6.32     2             0.120    0.324
Mn–Mn  6.73–6.80     8             -0.109   0.160
Mn–Mn  6.87–6.95     6             0.323    0.147

Our DFT code, HSE06, polymorph F2, the lowest order, run in supercell 100/010/001
Crystal: 54 atoms, lattice volume = 1019.553 Å³
Magnetization: 0.0000 μB (354.0000 up, 354.0000 down)
Absolute magnetization: 58.1284 μB (∫|ρ↑−ρ↓|, with the PAW one-centre terms)
E sigma→0 (E₀):  -199913.246138 eV

Our DFT code, HSE06, polymorph F2, a rival (ududdduudduu in 100/010/001), run in supercell 100/010/001
Crystal: 54 atoms, lattice volume = 1019.553 Å³
Magnetization: 0.0000 μB (354.0000 up, 354.0000 down)
Absolute magnetization: 58.1721 μB (∫|ρ↑−ρ↓|, with the PAW one-centre terms)
E sigma→0 (E₀):  -199913.229515 eV

That rival above the lowest order, polymorph F2. It is the closest among the orders that fit one supercell with the lowest, kept their moments before the hybrid and differ from it in the fitted pairs' alignments. The hybrid's difference is rounded to a hundredth of a meV
functional  meV a primitive cell
r²SCAN+U    7.299
HSE06       16.620

The lowest order after its own relaxation in r²SCAN+U+D4, polymorph F2
state         atoms  volume (Å³ an atom)  space group  E (eV)         gap (eV)  moments (μB)
lowest order  54     18.819               P2_1         -200214.66775  1.151     Mn |m| 4.08 to 4.53



Our DFT code, the lowest of the runs with spin–orbit coupling, polymorph F2. Fully relativistic potentials give this energy a zero of its own
Magnetization: |M| = 0.0081 μB,  M = (+0.0058, -0.0000, -0.0056) μB
E sigma→0 (E₀):  -200110.918524 eV
--- Hubbard shell moments (per corrected site; Tr N in electrons; μ in μ_B) ---
  shell 0 (Mn): Tr N=5.2053  μ_S=(-0.0006, -4.7155, -0.0004)  μ_L=(+0.0009, -0.0032, +0.0003)  μ=(+0.0003, -4.7187, -0.0002)
  shell 1 (Mn): Tr N=5.2496  μ_S=(-0.0006, -4.6925, -0.0003)  μ_L=(-0.0001, -0.0088, +0.0004)  μ=(-0.0007, -4.7013, +0.0001)
  shell 2 (Mn): Tr N=5.2496  μ_S=(+0.0003, +4.6925, +0.0006)  μ_L=(-0.0001, +0.0088, +0.0004)  μ=(+0.0002, +4.7012, +0.0010)
  shell 3 (Mn): Tr N=5.2053  μ_S=(+0.0004, +4.7155, +0.0005)  μ_L=(+0.0009, +0.0032, +0.0003)  μ=(+0.0013, +4.7187, +0.0008)
  shell 4 (Mn): Tr N=5.1999  μ_S=(-0.0004, -4.7329, -0.0004)  μ_L=(+0.0002, -0.0028, +0.0003)  μ=(-0.0003, -4.7358, -0.0001)
  (the other shells' lines are left out)

Our DFT code, high-frequency dielectric tensor by linear response in HSE06, polymorph F2, and the hybrid's share of exact exchange
  7.688   -0.000   -0.072
 -0.000    8.418    0.000
 -0.072    0.000    6.332
3 / trace = 3 / 22.438 = 0.134
Our DFT code warned that the k-mesh looks too coarse for this response.

### Limits

An order is the lowest only among the collinear ones that were tried, and on the one state of the open shells that they started from. Any temperature is for classical spins with fitted couplings. For an open f shell that isn't half filled, those leave out the shell's large anisotropy, and the temperature is no prediction.

## Thermal expansion and heat capacity of polymorph F2

The phonons here are calculated in the learned interatomic potential that was used for the structure search.

A harmonic crystal doesn't expand. A real one does because its frequencies change with strain, so that straining it can lower the phonons' free energy at the cost of some elastic energy. Two routes are taken. The first expands to first order about the static structure, which gives every direction. The second finds the least of the free energy over several volumes, which also gives the bulk modulus against temperature, but it keeps the static shape of the cell at each volume. Neither includes the change of frequency that the phonons' own amplitudes bring.

Polymorph F2's values are those of ordering F2-1 (P2_1, 54 atoms) alone. It stands for 100% of the weight at 300 K, which is its own and that of any other orderings that weren't calculated and are assigned to it. It is periodic, so disorder among the sites isn't included.

### Polymorph F2

The ordering (P2_1, 54 atoms) was taken from DFT and relaxed again in the learned potential, since phonons need a structure at rest in the forces that are used. Its volume went from 18.365 to 18.317 Å³ per atom, a change of −0.3%, and the furthest that an atom moved within the cell was 0.039 Å. The conventional cell is then a = 7.014, b = 5.173 and c = 27.314 Å, with α = 90.0°, β = 93.6° and γ = 90.0°.

The force constants come from moving each of the 54 atoms of the primitive cell by ±0.02 Å along three axes, in a supercell of 2322 atoms whose shortest repeat is 37.0 Å. On a mesh of 14×10×2 wave vectors, which avoids Γ, the frequencies reach 24.51 THz and average 6.62 THz. The lowest is 0.31 THz, so none is imaginary.

The mesh's modes are spread as follows, per atom of the crystal. Each mode is divided among the elements by their shares of its kinetic energy.

| Frequency (THz) | All | O | Ti | Mn | Se |
| --- | --- | --- | --- | --- | --- |
| 0.00 to 0.82 | 0.0067 | 0.0004 | 0.0006 | 0.0015 | 0.0042 |
| 0.82 to 1.63 | 0.1060 | 0.0048 | 0.0063 | 0.0268 | 0.0681 |
| 1.63 to 2.45 | 0.3190 | 0.0089 | 0.0107 | 0.0847 | 0.2147 |
| 2.45 to 3.27 | 0.3569 | 0.0125 | 0.0145 | 0.0905 | 0.2394 |
| 3.27 to 4.09 | 0.2898 | 0.0140 | 0.0182 | 0.0844 | 0.1733 |
| 4.09 to 4.90 | 0.2635 | 0.0159 | 0.0212 | 0.0878 | 0.1385 |
| 4.90 to 5.72 | 0.2782 | 0.0179 | 0.0170 | 0.1149 | 0.1284 |
| 5.72 to 6.54 | 0.2593 | 0.0273 | 0.0375 | 0.0929 | 0.1017 |
| 6.54 to 7.35 | 0.1360 | 0.0490 | 0.0207 | 0.0311 | 0.0351 |
| 7.35 to 8.17 | 0.2147 | 0.0762 | 0.0181 | 0.0161 | 0.1043 |
| 8.17 to 8.99 | 0.1922 | 0.0356 | 0.0241 | 0.0120 | 0.1205 |
| 8.99 to 9.81 | 0.0692 | 0.0287 | 0.0298 | 0.0081 | 0.0025 |
| 9.81 to 10.62 | 0.0642 | 0.0385 | 0.0203 | 0.0043 | 0.0010 |
| 10.62 to 11.44 | 0.0603 | 0.0499 | 0.0049 | 0.0051 | 0.0005 |
| 11.44 to 12.26 | 0.0138 | 0.0120 | 0.0009 | 0.0008 | 0.0001 |
| 12.26 to 13.07 | 0.0265 | 0.0139 | 0.0113 | 0.0011 | 0.0001 |
| 13.07 to 13.89 | 0.0444 | 0.0283 | 0.0137 | 0.0023 | 0.0002 |
| 13.89 to 14.71 | 0.0566 | 0.0365 | 0.0189 | 0.0010 | 0.0002 |
| 14.71 to 15.52 | 0.0291 | 0.0196 | 0.0089 | 0.0005 | 0.0000 |
| 15.52 to 16.34 | 0.0161 | 0.0138 | 0.0022 | 0.0001 | 0.0001 |
| 16.34 to 17.16 | 0.0146 | 0.0123 | 0.0021 | 0.0001 | 0.0001 |
| 17.16 to 17.98 | 0.0241 | 0.0194 | 0.0044 | 0.0002 | 0.0001 |
| 17.98 to 18.79 | 0.0294 | 0.0225 | 0.0066 | 0.0002 | 0.0001 |
| 18.79 to 19.61 | 0.0149 | 0.0114 | 0.0034 | 0.0001 | 0.0000 |
| 19.61 to 20.43 | 0.0258 | 0.0203 | 0.0054 | 0.0001 | 0.0001 |
| 20.43 to 21.24 | 0.0513 | 0.0427 | 0.0084 | 0.0001 | 0.0001 |
| 21.24 to 22.06 | 0.0190 | 0.0172 | 0.0018 | 0.0000 | 0.0000 |
| 22.06 to 22.88 | 0.0053 | 0.0048 | 0.0004 | 0.0000 | 0.0000 |
| 22.88 to 23.70 | 0.0053 | 0.0049 | 0.0004 | 0.0000 | 0.0000 |
| 23.70 to 24.51 | 0.0079 | 0.0074 | 0.0005 | 0.0000 | 0.0000 |

#### Heat capacity and entropy

With x = hν/kT, a mode adds k·x²eˣ/(eˣ − 1)² to the heat capacity, k[x/(eˣ − 1) − ln(1 − e⁻ˣ)] to the entropy, and hν/2 + kT ln(1 − e⁻ˣ) to the free energy. These are averaged over the mesh, and given per atom. The mean square frequency is 66.53 THz², which corresponds to a Debye temperature of (h/k)·√(5⟨ν²⟩/3) = 505 K.

| T (K) | Free energy (meV) | Energy (meV) | Entropy (k) | Cv (k) | Cv (J/(g K)) |
| --- | --- | --- | --- | --- | --- |
| 0 | 41.07 | 41.07 | 0.0000 | 0.0000 | 0.0000 |
| 30 | 40.98 | 41.33 | 0.1344 | 0.3438 | 0.0509 |
| 40 | 40.81 | 41.72 | 0.2649 | 0.5753 | 0.0851 |
| 50 | 40.52 | 42.32 | 0.4178 | 0.8009 | 0.1185 |
| 75 | 39.17 | 44.59 | 0.8388 | 1.2880 | 0.1906 |
| 100 | 36.90 | 47.78 | 1.2620 | 1.6530 | 0.2446 |
| 125 | 33.75 | 51.64 | 1.6611 | 1.9205 | 0.2842 |
| 150 | 29.77 | 56.00 | 2.0297 | 2.1192 | 0.3136 |
| 200 | 19.58 | 65.76 | 2.6793 | 2.3876 | 0.3534 |
| 250 | 6.82 | 76.43 | 3.2314 | 2.5545 | 0.3781 |
| 300 | −8.16 | 87.69 | 3.7075 | 2.6642 | 0.3943 |
| 350 | −25.05 | 99.34 | 4.1242 | 2.7393 | 0.4054 |
| 400 | −43.63 | 111.27 | 4.4937 | 2.7926 | 0.4133 |
| 450 | −63.72 | 123.39 | 4.8250 | 2.8315 | 0.4191 |
| 500 | −85.16 | 135.65 | 5.1249 | 2.8607 | 0.4234 |
| 600 | −131.65 | 160.49 | 5.6503 | 2.9006 | 0.4293 |
| 700 | −182.32 | 185.60 | 6.0994 | 2.9257 | 0.4330 |
| 800 | −236.61 | 210.89 | 6.4912 | 2.9424 | 0.4355 |
| 900 | −294.07 | 236.30 | 6.8385 | 2.9541 | 0.4372 |
| 1000 | −354.37 | 261.79 | 7.1502 | 2.9626 | 0.4385 |

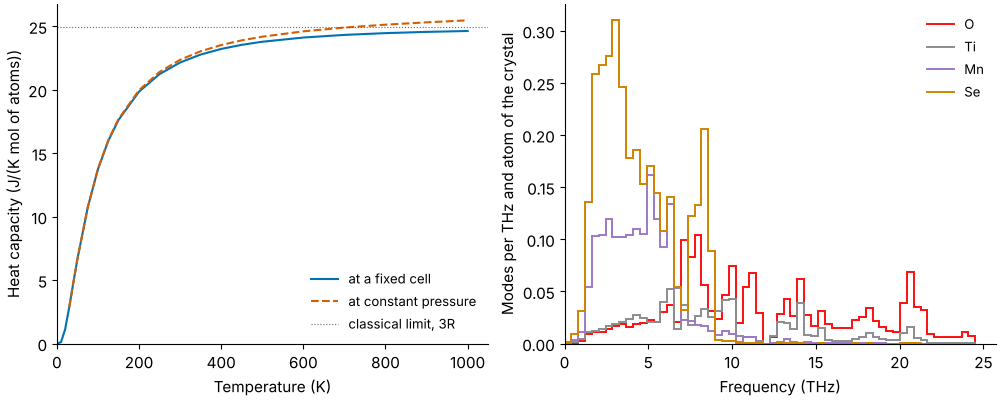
The lattice's heat capacity in F2 (left), and the density of the phonons from which it comes, divided among the elements by their shares of each mode's kinetic energy (right).

#### Stiffness

The cell was strained by ±0.6% in each of the six Voigt directions, with shears as engineering strains, and its atoms were relaxed each time. x, y and z are the Cartesian axes in which the conventional cell's unit vectors are a = (1.000, 0.000, 0.000), b = (0.000, 1.000, 0.000), c = (−0.062, 0.000, 0.998). Stresses are in GPa, and positive in tension.

| Strain | xx | yy | zz | yz | xz | xy | Energy (meV/atom) | Largest shift (Å) |
| --- | --- | --- | --- | --- | --- | --- | --- | --- |
| +xx | 0.672 | 0.263 | 0.304 | 0.000 | −0.059 | 0.000 | 0.234 | 0.024 |
| −xx | −0.702 | −0.277 | −0.315 | 0.000 | 0.062 | 0.000 | 0.240 | 0.025 |
| +yy | 0.261 | 0.698 | 0.296 | 0.000 | 0.012 | 0.000 | 0.243 | 0.020 |
| −yy | −0.279 | −0.723 | −0.308 | 0.000 | −0.011 | 0.000 | 0.247 | 0.019 |
| +zz | 0.304 | 0.296 | 0.657 | 0.000 | −0.004 | 0.000 | 0.229 | 0.010 |
| −zz | −0.315 | −0.308 | −0.676 | 0.000 | 0.005 | 0.000 | 0.233 | 0.010 |
| +yz | −0.002 | −0.003 | −0.002 | 0.157 | 0.000 | −0.015 | 0.056 | 0.008 |
| −yz | −0.002 | −0.003 | −0.002 | −0.157 | 0.000 | 0.015 | 0.056 | 0.008 |
| +xz | −0.063 | 0.010 | −0.007 | 0.000 | 0.175 | 0.000 | 0.063 | 0.011 |
| −xz | 0.057 | −0.014 | 0.002 | 0.000 | −0.172 | 0.000 | 0.062 | 0.011 |
| +xy | −0.004 | −0.003 | 0.000 | −0.015 | 0.000 | 0.284 | 0.100 | 0.012 |
| −xy | −0.004 | −0.003 | 0.000 | 0.015 | 0.000 | −0.284 | 0.100 | 0.012 |

Each column of the stiffness is the difference between two such stresses over 0.012. So C₁₁ = (0.672 − (−0.702))/0.012 = 114.6 GPa. Making the matrix symmetric and giving it the relaxed structure's symmetry changes no entry by more than 0.1 GPa.

| C (GPa) | xx | yy | zz | yz | xz | xy |
| --- | --- | --- | --- | --- | --- | --- |
| xx | 114.6 | 45.0 | 51.6 | 0.0 | −10.0 | 0.0 |
| yy | 45.0 | 118.5 | 50.3 | 0.0 | 2.0 | 0.0 |
| zz | 51.6 | 50.3 | 111.1 | 0.0 | −0.7 | 0.0 |
| yz | 0.0 | 0.0 | 0.0 | 26.2 | 0.0 | −2.5 |
| xz | −10.0 | 2.0 | −0.7 | 0.0 | 29.0 | 0.0 |
| xy | 0.0 | 0.0 | 0.0 | −2.5 | 0.0 | 47.3 |

Its least eigenvalue is 25.9 GPa, so it resists every strain. Its inverse is the compliance S, and one over the sum of S's upper left nine entries is the static bulk modulus under even pressure, 70.5 GPa.

#### Grüneisen parameters

The force constants were calculated again in each of the twelve strained cells. A mode with eigenvector e and angular frequency ω then has γᵢ = −⟨e|∂D/∂εᵢ|e⟩/(2ω²) = −∂ln ω/∂εᵢ, where D is the dynamical matrix, and its volume parameter is the mean of γ along x, y and z. The optical modes at Γ are these. Each tensor is given the relaxed structure's symmetry, since a supercell can have less. Modes within 0.005 THz share their mean. No separate long-range electric term is added to the phonons, so the splitting of longitudinal from transverse optical modes is missing at Γ and rough near it.

| Mode | THz | Mostly | γ xx | γ yy | γ zz | γ volume |
| --- | --- | --- | --- | --- | --- | --- |
| 4 | 0.76 | Se 65% | −0.84 | 2.62 | 1.30 | 1.03 |
| 5 | 0.76 | Se 63% | 0.99 | 1.93 | 1.80 | 1.57 |
| 6 | 0.86 | Se 59% | 1.02 | 0.90 | 2.01 | 1.31 |
| 7 | 0.93 | Se 62% | 1.22 | 0.67 | 2.19 | 1.36 |
| 8 | 1.32 | Se 70% | 1.22 | 2.74 | 1.71 | 1.89 |
| 9 | 1.38 | Se 69% | −0.60 | 2.66 | 0.71 | 0.92 |
| 10 | 1.55 | Se 63% | −0.93 | 0.99 | 1.02 | 0.36 |
| 11 | 1.57 | Se 67% | 0.60 | 0.88 | 1.13 | 0.87 |
| 12 | 1.63 | Se 66% | 0.69 | 0.76 | 2.54 | 1.33 |
| 13 | 1.70 | Se 68% | 0.10 | 0.55 | 1.38 | 0.68 |
| 14 | 1.72 | Se 71% | 1.92 | 3.40 | 1.75 | 2.36 |
| 15 | 1.80 | Se 92% | 0.51 | 1.38 | 0.96 | 0.95 |
| 16 | 1.80 | Se 51% | 0.51 | 1.38 | 0.96 | 0.95 |
| 17 | 1.95 | Se 75% | 2.15 | 2.62 | 0.72 | 1.83 |
| 18 | 1.98 | Se 66% | 0.69 | 1.41 | 0.56 | 0.89 |
| 19 | 2.06 | Se 56% | −0.03 | 2.16 | 0.95 | 1.03 |
| 20 | 2.10 | Se 72% | 2.47 | 3.26 | 1.11 | 2.28 |
| 21 | 2.12 | Se 45% | 0.48 | 1.25 | 1.16 | 0.96 |
| 22 | 2.15 | Se 48% | −0.26 | 0.88 | 1.05 | 0.56 |
| 23 | 2.19 | Se 63% | −0.56 | 0.84 | −0.77 | −0.16 |
| 24 | 2.23 | Se 55% | −0.71 | 0.68 | 0.42 | 0.13 |
| 25 | 2.26 | Se 69% | 1.82 | 1.88 | 0.79 | 1.50 |
| 26 | 2.29 | Se 74% | 0.10 | 0.82 | −0.44 | 0.16 |
| 27 | 2.50 | Se 55% | 1.67 | 1.16 | 1.33 | 1.38 |
| 28 | 2.56 | Se 70% | 0.70 | 1.74 | 0.68 | 1.04 |
| 29 | 2.58 | Se 58% | 0.11 | 1.17 | 1.90 | 1.06 |
| 30 | 2.61 | Se 52% | 0.44 | 1.11 | 2.16 | 1.24 |
| 31 | 2.70 | Se 71% | 0.59 | 1.36 | 0.83 | 0.93 |
| 32 | 2.70 | Se 75% | 0.59 | 1.36 | 0.83 | 0.93 |
| 33 | 2.72 | Se 56% | 0.60 | 1.42 | 0.85 | 0.96 |
| 34 | 2.76 | Se 76% | 0.84 | 1.71 | 0.66 | 1.07 |
| 35 | 2.79 | Se 59% | 1.36 | 1.12 | 1.41 | 1.30 |
| 36 | 2.80 | Se 67% | 1.36 | 1.12 | 1.41 | 1.30 |
| 37 | 2.88 | Se 76% | 0.87 | 1.55 | 1.22 | 1.21 |
| 38 | 2.91 | Se 73% | 0.59 | 1.55 | 1.73 | 1.29 |
| 39 | 3.00 | Se 62% | −0.31 | 1.06 | 1.78 | 0.84 |
| 40 | 3.06 | Se 59% | 0.68 | 0.97 | 0.77 | 0.81 |
| 41 | 3.14 | Se 78% | 1.02 | 1.16 | 0.62 | 0.93 |
| 42 | 3.20 | Se 65% | 0.37 | 1.50 | 0.79 | 0.89 |
| 43 | 3.23 | Se 79% | 2.05 | 1.60 | 0.20 | 1.28 |
| 44 | 3.25 | Se 71% | 0.64 | 1.72 | 0.35 | 0.90 |
| 45 | 3.34 | Se 83% | 1.77 | 1.27 | 0.18 | 1.08 |
| 46 | 3.36 | Se 73% | 1.35 | 0.94 | −0.16 | 0.71 |
| 47 | 3.42 | Se 60% | 0.80 | 0.87 | 0.44 | 0.70 |
| 48 | 3.46 | Se 68% | 0.89 | 0.94 | 0.77 | 0.86 |
| 49 | 3.58 | Se 71% | 0.96 | 0.91 | 1.21 | 1.03 |
| 50 | 3.59 | Se 62% | 1.35 | 1.20 | 1.07 | 1.21 |
| 51 | 3.65 | Se 59% | 0.38 | 1.22 | 1.32 | 0.97 |
| 52 | 3.74 | Se 64% | 1.30 | 1.22 | 0.95 | 1.16 |
| 53 | 3.77 | Se 46% | 0.13 | 1.16 | 1.44 | 0.91 |
| 54 | 3.89 | Se 69% | 1.01 | 1.38 | 1.17 | 1.18 |
| 55 | 3.97 | Se 60% | 0.62 | 1.15 | 1.22 | 1.00 |
| 56 | 4.01 | Se 51% | 0.63 | 1.37 | 1.35 | 1.12 |
| 57 | 4.01 | Se 59% | 0.63 | 1.37 | 1.35 | 1.12 |
| 58 | 4.05 | Se 60% | 0.16 | 1.63 | 3.54 | 1.78 |
| 59 | 4.09 | Se 67% | 0.46 | 1.15 | 2.62 | 1.41 |
| 60 | 4.14 | Se 54% | 0.55 | 1.94 | 1.69 | 1.39 |
| 61 | 4.15 | Mn 56% | 0.74 | 1.10 | 1.11 | 0.98 |
| 62 | 4.20 | Se 53% | 1.18 | 1.66 | 1.62 | 1.49 |
| 63 | 4.26 | Se 53% | 1.23 | 1.30 | 1.76 | 1.43 |
| 64 | 4.38 | Se 48% | 0.45 | 1.19 | 1.59 | 1.08 |
| 65 | 4.39 | Mn 50% | 1.49 | 1.69 | 1.74 | 1.64 |
| 66 | 4.47 | Se 52% | 0.51 | 1.15 | 2.05 | 1.24 |
| 67 | 4.49 | Se 64% | 0.67 | 1.29 | 2.63 | 1.53 |
| 68 | 4.64 | Se 57% | 1.05 | 1.23 | 1.41 | 1.23 |
| 69 | 4.68 | Mn 35% | 1.10 | 1.80 | 1.92 | 1.61 |
| 70 | 4.86 | Se 52% | 0.79 | 1.22 | 1.56 | 1.19 |
| 71 | 4.94 | Mn 40% | 0.78 | 1.16 | 1.36 | 1.10 |
| 72 | 4.95 | Se 62% | 0.78 | 1.16 | 1.36 | 1.10 |
| 73 | 5.00 | Se 55% | 1.60 | 1.81 | 1.93 | 1.78 |
| 74 | 5.02 | Mn 50% | 0.70 | 1.49 | 1.66 | 1.29 |
| 75 | 5.04 | Se 75% | 0.95 | 1.24 | 1.32 | 1.17 |
| 76 | 5.10 | Mn 52% | 1.23 | 1.92 | 2.00 | 1.72 |
| 77 | 5.12 | Se 61% | 1.36 | 1.70 | 1.69 | 1.58 |
| 78 | 5.15 | Mn 50% | 1.65 | 2.14 | 2.20 | 2.00 |
| 79 | 5.16 | Se 57% | 0.87 | 1.50 | 1.63 | 1.34 |
| 80 | 5.25 | Se 48% | 1.05 | 1.68 | 1.91 | 1.54 |
| 81 | 5.31 | Se 46% | 0.89 | 1.75 | 1.80 | 1.48 |
| 82 | 5.33 | Mn 50% | 1.06 | 2.04 | 2.33 | 1.81 |
| 83 | 5.39 | Se 52% | 1.30 | 1.63 | 2.15 | 1.69 |
| 84 | 5.43 | Se 41% | 1.43 | 1.62 | 1.79 | 1.61 |
| 85 | 5.46 | Se 54% | 0.94 | 1.74 | 2.23 | 1.64 |
| 86 | 5.50 | Se 48% | 0.59 | 1.67 | 2.06 | 1.44 |
| 87 | 5.53 | Se 61% | 1.13 | 1.59 | 1.92 | 1.55 |
| 88 | 5.68 | Mn 34% | 0.99 | 1.43 | 1.49 | 1.30 |
| 89 | 5.84 | Se 42% | 0.36 | 0.65 | 1.09 | 0.70 |
| 90 | 5.92 | Se 43% | 1.14 | 1.45 | 1.64 | 1.41 |
| 91 | 5.97 | Mn 30% | 1.51 | 1.28 | 1.81 | 1.53 |
| 92 | 6.09 | Se 40% | 1.28 | 1.60 | 1.68 | 1.52 |
| 93 | 6.16 | Se 56% | 0.76 | 2.00 | 1.91 | 1.56 |
| 94 | 6.18 | Mn 39% | 1.60 | 1.01 | 1.70 | 1.44 |
| 95 | 6.25 | O 42% | 0.69 | 1.78 | 1.14 | 1.20 |
| 96 | 6.29 | Se 41% | 1.07 | 1.21 | 1.69 | 1.33 |
| 97 | 6.30 | Mn 41% | 1.37 | 1.32 | 1.38 | 1.36 |
| 98 | 6.35 | Se 39% | 1.03 | 1.18 | 1.64 | 1.28 |
| 99 | 6.38 | Se 51% | 0.85 | 1.70 | 1.93 | 1.49 |
| 100 | 6.46 | Se 44% | 1.24 | 1.39 | 1.82 | 1.48 |
| 101 | 6.58 | Se 37% | 1.13 | 1.25 | 1.27 | 1.22 |
| 102 | 6.66 | Mn 47% | 1.84 | 1.33 | 1.48 | 1.55 |
| 103 | 6.68 | Mn 57% | 1.75 | 1.14 | 1.41 | 1.43 |
| 104 | 6.74 | Mn 46% | 1.45 | 1.27 | 1.45 | 1.39 |
| 105 | 6.85 | Mn 40% | 1.74 | 1.45 | 1.49 | 1.56 |
| 106 | 7.02 | O 68% | 0.14 | −0.83 | 0.26 | −0.14 |
| 107 | 7.05 | O 65% | 0.10 | −0.66 | 0.31 | −0.08 |
| 108 | 7.45 | O 51% | 0.42 | 0.04 | 0.60 | 0.35 |
| 109 | 7.46 | O 42% | 0.57 | 0.17 | 0.63 | 0.46 |
| 110 | 7.53 | Se 41% | 2.35 | 1.62 | 0.69 | 1.55 |
| 111 | 7.56 | O 32% | 2.33 | 1.57 | 0.70 | 1.53 |
| 112 | 7.58 | O 51% | 0.50 | 0.25 | 0.35 | 0.37 |
| 113 | 7.67 | Se 49% | 1.33 | 1.17 | 0.48 | 0.99 |
| 114 | 7.70 | Se 63% | 0.68 | 0.92 | 0.41 | 0.67 |
| 115 | 7.74 | Se 82% | 0.52 | 0.99 | 0.49 | 0.67 |
| 116 | 7.74 | Se 80% | 0.52 | 0.99 | 0.49 | 0.67 |
| 117 | 8.01 | O 43% | 0.31 | 0.98 | 0.34 | 0.54 |
| 118 | 8.03 | O 57% | 0.29 | 0.15 | 0.26 | 0.24 |
| 119 | 8.07 | O 59% | 0.29 | 0.12 | 0.28 | 0.23 |
| 120 | 8.18 | Se 92% | 0.22 | 1.02 | 0.52 | 0.59 |
| 121 | 8.19 | Se 81% | 0.24 | 0.94 | 0.39 | 0.52 |
| 122 | 8.22 | Se 91% | 0.35 | 0.10 | 0.14 | 0.20 |
| 123 | 8.24 | Se 91% | 0.31 | 0.14 | 0.17 | 0.21 |
| 124 | 8.28 | Se 96% | 0.34 | 0.14 | 0.23 | 0.24 |
| 125 | 8.29 | Se 95% | 0.34 | 0.18 | 0.24 | 0.25 |
| 126 | 8.62 | Se 79% | 0.66 | 0.55 | 0.53 | 0.58 |
| 127 | 8.63 | O 44% | 2.33 | 1.09 | 0.59 | 1.33 |
| 128 | 8.63 | O 42% | 2.28 | 1.07 | 0.62 | 1.32 |
| 129 | 8.70 | Se 98% | 0.42 | 0.51 | 0.60 | 0.51 |
| 130 | 9.02 | Ti 37% | 1.06 | 0.34 | 0.61 | 0.67 |
| 131 | 9.39 | Ti 57% | 1.50 | 0.71 | 0.63 | 0.95 |
| 132 | 9.40 | Ti 57% | 1.51 | 0.73 | 0.64 | 0.96 |
| 133 | 9.50 | Ti 44% | 2.05 | 1.72 | 0.25 | 1.34 |
| 134 | 9.50 | Ti 44% | 2.05 | 1.72 | 0.25 | 1.34 |
| 135 | 9.67 | O 73% | −0.87 | −0.22 | −0.35 | −0.48 |
| 136 | 9.82 | Ti 44% | 0.40 | −0.40 | 0.49 | 0.16 |
| 137 | 10.37 | O 72% | −0.11 | 0.12 | −0.18 | −0.06 |
| 138 | 10.56 | O 73% | −0.17 | 0.12 | −0.14 | −0.06 |
| 139 | 10.93 | O 82% | 2.38 | 1.68 | 0.76 | 1.61 |
| 140 | 10.93 | O 82% | 2.38 | 1.68 | 0.76 | 1.61 |
| 141 | 11.47 | O 89% | 2.52 | 1.35 | 0.65 | 1.51 |
| 142 | 11.47 | O 89% | 2.52 | 1.35 | 0.65 | 1.51 |
| 143 | 12.52 | Ti 46% | 0.68 | 0.51 | 1.38 | 0.86 |
| 144 | 12.79 | O 63% | 1.10 | 1.88 | 0.76 | 1.24 |
| 145 | 12.80 | O 63% | 1.10 | 1.90 | 0.77 | 1.26 |
| 146 | 13.71 | O 65% | 0.21 | 0.44 | 0.94 | 0.53 |
| 147 | 14.17 | O 62% | 0.91 | 1.47 | 0.68 | 1.02 |
| 148 | 14.18 | O 62% | 0.90 | 1.45 | 0.66 | 1.00 |
| 149 | 14.21 | O 71% | 0.02 | 0.95 | 0.84 | 0.60 |
| 150 | 14.81 | O 93% | 1.07 | 1.66 | 1.54 | 1.42 |
| 151 | 15.36 | O 90% | 1.10 | 1.13 | 1.63 | 1.29 |
| 152 | 15.36 | O 90% | 1.10 | 1.13 | 1.63 | 1.29 |
| 153 | 15.53 | O 56% | 0.56 | 0.62 | 0.70 | 0.63 |
| 154 | 17.34 | O 76% | 1.48 | 0.64 | 0.89 | 1.00 |
| 155 | 17.98 | O 71% | 1.24 | 0.55 | 0.88 | 0.89 |
| 156 | 17.99 | O 71% | 1.26 | 0.56 | 0.87 | 0.90 |
| 157 | 20.19 | O 80% | 0.82 | 0.29 | 0.47 | 0.52 |
| 158 | 20.61 | O 77% | 1.17 | 0.41 | 0.52 | 0.70 |
| 159 | 20.61 | O 78% | 1.17 | 0.41 | 0.52 | 0.70 |
| 160 | 21.57 | O 93% | 0.57 | 0.51 | 0.79 | 0.62 |
| 161 | 22.06 | O 92% | 0.48 | 0.50 | 0.75 | 0.58 |
| 162 | 24.56 | O 92% | −1.07 | −0.41 | 0.13 | −0.45 |

Over the whole mesh, with the branches numbered by frequency at each wave vector:

| Branch | Range (THz) | Mean γ | Its standard deviation | Heat capacity at 300 K (k) | Mostly |
| --- | --- | --- | --- | --- | --- |
| 1 | 0.31 to 1.48 | 1.51 | 0.86 | 0.997 | Se 62% |
| 2 | 0.35 to 1.53 | 1.41 | 0.92 | 0.996 | Se 63% |
| 3 | 0.63 to 1.64 | 1.47 | 0.72 | 0.996 | Se 63% |
| 4 | 0.65 to 1.67 | 1.46 | 0.55 | 0.996 | Se 63% |
| 5 | 0.69 to 1.74 | 1.02 | 0.45 | 0.995 | Se 63% |
| 6 | 0.95 to 1.76 | 0.99 | 0.49 | 0.995 | Se 63% |
| 7 | 1.09 to 1.86 | 1.05 | 0.48 | 0.994 | Se 65% |
| 8 | 1.26 to 1.89 | 1.20 | 0.59 | 0.994 | Se 66% |
| 9 | 1.30 to 1.94 | 1.32 | 0.48 | 0.993 | Se 68% |
| 10 | 1.46 to 1.96 | 1.02 | 0.46 | 0.993 | Se 67% |
| 11 | 1.48 to 2.04 | 1.01 | 0.34 | 0.993 | Se 67% |
| 12 | 1.65 to 2.05 | 1.00 | 0.36 | 0.992 | Se 68% |
| 13 | 1.69 to 2.15 | 1.12 | 0.34 | 0.992 | Se 69% |
| 14 | 1.79 to 2.20 | 1.08 | 0.41 | 0.992 | Se 70% |
| 15 | 1.83 to 2.35 | 1.06 | 0.27 | 0.991 | Se 71% |
| 16 | 1.88 to 2.36 | 1.12 | 0.37 | 0.991 | Se 72% |
| 17 | 1.97 to 2.42 | 1.00 | 0.42 | 0.990 | Se 70% |
| 18 | 2.04 to 2.44 | 0.84 | 0.33 | 0.990 | Se 70% |
| 19 | 2.07 to 2.47 | 0.66 | 0.34 | 0.989 | Se 69% |
| 20 | 2.09 to 2.50 | 0.62 | 0.28 | 0.989 | Se 68% |
| 21 | 2.12 to 2.53 | 0.67 | 0.16 | 0.989 | Se 66% |
| 22 | 2.16 to 2.54 | 0.56 | 0.19 | 0.988 | Se 67% |
| 23 | 2.19 to 2.57 | 0.55 | 0.19 | 0.988 | Se 65% |
| 24 | 2.24 to 2.60 | 0.59 | 0.19 | 0.987 | Se 62% |
| 25 | 2.28 to 2.61 | 0.56 | 0.17 | 0.987 | Se 62% |
| 26 | 2.33 to 2.65 | 0.73 | 0.18 | 0.986 | Se 65% |
| 27 | 2.43 to 2.72 | 0.76 | 0.23 | 0.986 | Se 62% |
| 28 | 2.49 to 2.77 | 0.81 | 0.21 | 0.985 | Se 62% |
| 29 | 2.54 to 2.83 | 0.81 | 0.21 | 0.985 | Se 63% |
| 30 | 2.57 to 2.84 | 0.81 | 0.21 | 0.984 | Se 66% |
| 31 | 2.63 to 2.88 | 0.83 | 0.21 | 0.984 | Se 66% |
| 32 | 2.66 to 2.89 | 0.85 | 0.21 | 0.983 | Se 67% |
| 33 | 2.71 to 2.95 | 0.88 | 0.17 | 0.983 | Se 66% |
| 34 | 2.76 to 2.96 | 0.89 | 0.15 | 0.982 | Se 67% |
| 35 | 2.79 to 3.01 | 0.93 | 0.16 | 0.982 | Se 70% |
| 36 | 2.81 to 3.06 | 0.94 | 0.20 | 0.981 | Se 70% |
| 37 | 2.85 to 3.10 | 0.93 | 0.16 | 0.981 | Se 69% |
| 38 | 2.92 to 3.15 | 0.87 | 0.12 | 0.980 | Se 69% |
| 39 | 3.00 to 3.19 | 0.88 | 0.12 | 0.980 | Se 69% |
| 40 | 3.01 to 3.22 | 0.94 | 0.13 | 0.979 | Se 71% |
| 41 | 3.12 to 3.25 | 0.90 | 0.13 | 0.979 | Se 70% |
| 42 | 3.18 to 3.29 | 0.90 | 0.13 | 0.978 | Se 69% |
| 43 | 3.21 to 3.33 | 0.91 | 0.14 | 0.978 | Se 71% |
| 44 | 3.26 to 3.38 | 0.97 | 0.14 | 0.977 | Se 70% |
| 45 | 3.30 to 3.41 | 0.96 | 0.13 | 0.976 | Se 65% |
| 46 | 3.33 to 3.44 | 0.95 | 0.12 | 0.976 | Se 62% |
| 47 | 3.35 to 3.51 | 0.96 | 0.12 | 0.975 | Se 62% |
| 48 | 3.40 to 3.56 | 0.96 | 0.12 | 0.974 | Se 61% |
| 49 | 3.47 to 3.67 | 0.95 | 0.11 | 0.974 | Se 62% |
| 50 | 3.52 to 3.72 | 0.98 | 0.12 | 0.973 | Se 63% |
| 51 | 3.55 to 3.75 | 1.00 | 0.12 | 0.972 | Se 61% |
| 52 | 3.57 to 3.78 | 1.03 | 0.09 | 0.971 | Se 59% |
| 53 | 3.60 to 3.83 | 1.06 | 0.11 | 0.971 | Se 59% |
| 54 | 3.64 to 3.91 | 1.07 | 0.11 | 0.970 | Se 59% |
| 55 | 3.73 to 3.95 | 1.17 | 0.15 | 0.969 | Se 53% |
| 56 | 3.80 to 4.03 | 1.24 | 0.12 | 0.968 | Se 53% |
| 57 | 3.85 to 4.09 | 1.27 | 0.13 | 0.967 | Se 54% |
| 58 | 3.89 to 4.13 | 1.30 | 0.14 | 0.966 | Se 53% |
| 59 | 3.98 to 4.23 | 1.34 | 0.14 | 0.965 | Se 53% |
| 60 | 4.01 to 4.26 | 1.32 | 0.12 | 0.964 | Se 54% |
| 61 | 4.11 to 4.30 | 1.40 | 0.14 | 0.963 | Se 54% |
| 62 | 4.14 to 4.33 | 1.41 | 0.15 | 0.962 | Se 55% |
| 63 | 4.19 to 4.36 | 1.42 | 0.12 | 0.962 | Se 55% |
| 64 | 4.25 to 4.43 | 1.38 | 0.14 | 0.961 | Se 55% |
| 65 | 4.31 to 4.53 | 1.33 | 0.18 | 0.959 | Se 53% |
| 66 | 4.36 to 4.58 | 1.40 | 0.15 | 0.958 | Se 55% |
| 67 | 4.48 to 4.65 | 1.42 | 0.16 | 0.957 | Se 55% |
| 68 | 4.52 to 4.71 | 1.42 | 0.14 | 0.956 | Se 55% |
| 69 | 4.57 to 4.76 | 1.46 | 0.14 | 0.955 | Se 48% |
| 70 | 4.63 to 4.86 | 1.48 | 0.17 | 0.954 | Se 48% |
| 71 | 4.68 to 4.93 | 1.49 | 0.17 | 0.953 | Se 46% |
| 72 | 4.73 to 4.98 | 1.50 | 0.19 | 0.951 | Se 46% |
| 73 | 4.81 to 5.02 | 1.50 | 0.16 | 0.950 | Se 45% |
| 74 | 4.85 to 5.04 | 1.49 | 0.17 | 0.949 | Se 45% |
| 75 | 4.88 to 5.08 | 1.66 | 0.16 | 0.948 | Se 46% |
| 76 | 4.95 to 5.14 | 1.71 | 0.17 | 0.947 | Se 45% |
| 77 | 5.04 to 5.17 | 1.70 | 0.17 | 0.946 | Se 46% |
| 78 | 5.09 to 5.20 | 1.62 | 0.16 | 0.946 | Se 47% |
| 79 | 5.11 to 5.24 | 1.63 | 0.17 | 0.945 | Se 47% |
| 80 | 5.15 to 5.27 | 1.66 | 0.13 | 0.944 | Se 47% |
| 81 | 5.23 to 5.33 | 1.64 | 0.11 | 0.942 | Mn 46% |
| 82 | 5.31 to 5.42 | 1.53 | 0.14 | 0.941 | Se 49% |
| 83 | 5.34 to 5.49 | 1.43 | 0.15 | 0.940 | Se 50% |
| 84 | 5.41 to 5.53 | 1.49 | 0.18 | 0.939 | Se 47% |
| 85 | 5.46 to 5.64 | 1.44 | 0.23 | 0.937 | Se 47% |
| 86 | 5.50 to 5.67 | 1.34 | 0.24 | 0.936 | Se 45% |
| 87 | 5.52 to 5.74 | 1.49 | 0.14 | 0.935 | Se 45% |
| 88 | 5.66 to 5.78 | 1.46 | 0.13 | 0.933 | Se 44% |
| 89 | 5.72 to 5.83 | 1.44 | 0.21 | 0.932 | Se 41% |
| 90 | 5.76 to 5.94 | 1.56 | 0.12 | 0.930 | Se 43% |
| 91 | 5.82 to 6.05 | 1.43 | 0.10 | 0.928 | Se 36% |
| 92 | 5.92 to 6.09 | 1.50 | 0.10 | 0.926 | Se 40% |
| 93 | 5.94 to 6.19 | 1.45 | 0.08 | 0.925 | Se 39% |
| 94 | 6.04 to 6.20 | 1.44 | 0.09 | 0.924 | Se 38% |
| 95 | 6.11 to 6.27 | 1.53 | 0.12 | 0.922 | Mn 37% |
| 96 | 6.18 to 6.30 | 1.53 | 0.11 | 0.921 | Mn 38% |
| 97 | 6.20 to 6.36 | 1.51 | 0.10 | 0.920 | Se 38% |
| 98 | 6.29 to 6.38 | 1.51 | 0.08 | 0.919 | Se 39% |
| 99 | 6.32 to 6.43 | 1.47 | 0.10 | 0.918 | Se 40% |
| 100 | 6.35 to 6.49 | 1.52 | 0.08 | 0.916 | Se 40% |
| 101 | 6.39 to 6.54 | 1.49 | 0.09 | 0.915 | Se 40% |
| 102 | 6.47 to 6.65 | 1.47 | 0.10 | 0.914 | Mn 41% |
| 103 | 6.50 to 6.70 | 1.57 | 0.13 | 0.912 | Mn 42% |
| 104 | 6.58 to 6.74 | 1.55 | 0.16 | 0.911 | Se 41% |
| 105 | 6.64 to 7.17 | 0.94 | 0.36 | 0.904 | O 45% |
| 106 | 6.89 to 7.19 | 0.71 | 0.40 | 0.901 | O 49% |
| 107 | 6.96 to 7.23 | 0.53 | 0.46 | 0.899 | O 53% |
| 108 | 7.04 to 7.52 | 0.73 | 0.47 | 0.894 | O 49% |
| 109 | 7.05 to 7.53 | 0.77 | 0.44 | 0.894 | O 48% |
| 110 | 7.07 to 7.55 | 0.38 | 0.57 | 0.893 | O 52% |
| 111 | 7.51 to 7.59 | 0.53 | 0.16 | 0.887 | Se 62% |
| 112 | 7.52 to 7.64 | 0.54 | 0.25 | 0.886 | Se 58% |
| 113 | 7.55 to 7.73 | 0.54 | 0.25 | 0.884 | Se 56% |
| 114 | 7.56 to 7.74 | 0.52 | 0.28 | 0.884 | Se 57% |
| 115 | 7.73 to 7.91 | 0.37 | 0.22 | 0.879 | Se 50% |
| 116 | 7.75 to 7.93 | 0.40 | 0.19 | 0.878 | Se 50% |
| 117 | 7.90 to 8.04 | 0.38 | 0.20 | 0.874 | O 47% |
| 118 | 7.92 to 8.06 | 0.30 | 0.16 | 0.874 | O 48% |
| 119 | 7.96 to 8.14 | 0.47 | 0.20 | 0.873 | Se 51% |
| 120 | 8.02 to 8.19 | 0.65 | 0.12 | 0.870 | Se 74% |
| 121 | 8.11 to 8.23 | 0.53 | 0.19 | 0.869 | Se 79% |
| 122 | 8.13 to 8.26 | 0.42 | 0.22 | 0.868 | Se 78% |
| 123 | 8.14 to 8.29 | 0.28 | 0.12 | 0.867 | Se 83% |
| 124 | 8.16 to 8.31 | 0.28 | 0.09 | 0.866 | Se 80% |
| 125 | 8.17 to 8.43 | 0.37 | 0.20 | 0.865 | Se 68% |
| 126 | 8.18 to 8.62 | 0.93 | 0.58 | 0.862 | Se 46% |
| 127 | 8.21 to 8.64 | 1.22 | 0.67 | 0.860 | O 35% |
| 128 | 8.22 to 8.70 | 0.74 | 0.66 | 0.857 | Se 55% |
| 129 | 8.25 to 8.71 | 0.73 | 0.50 | 0.855 | Se 70% |
| 130 | 8.26 to 9.24 | 0.60 | 0.57 | 0.850 | O 34% |
| 131 | 8.64 to 9.36 | 0.88 | 0.36 | 0.846 | Ti 33% |
| 132 | 8.65 to 9.37 | 0.89 | 0.37 | 0.846 | Ti 33% |
| 133 | 9.15 to 9.63 | 0.49 | 0.30 | 0.829 | Ti 41% |
| 134 | 9.52 to 9.84 | 0.61 | 0.33 | 0.821 | O 48% |
| 135 | 9.54 to 10.03 | 0.60 | 0.32 | 0.819 | O 50% |
| 136 | 9.73 to 10.04 | 0.17 | 0.28 | 0.815 | O 55% |
| 137 | 10.01 to 10.35 | 0.26 | 0.15 | 0.806 | O 65% |
| 138 | 10.06 to 10.54 | 0.28 | 0.15 | 0.804 | O 65% |
| 139 | 10.94 to 11.09 | 1.73 | 0.07 | 0.777 | O 82% |
| 140 | 10.95 to 11.10 | 1.72 | 0.07 | 0.777 | O 82% |
| 141 | 11.13 to 11.67 | 1.67 | 0.09 | 0.765 | O 85% |
| 142 | 11.13 to 11.67 | 1.67 | 0.08 | 0.765 | O 85% |
| 143 | 12.42 to 13.13 | 0.68 | 0.05 | 0.713 | O 47% |
| 144 | 12.81 to 13.40 | 1.00 | 0.22 | 0.700 | O 63% |
| 145 | 12.82 to 14.01 | 1.09 | 0.11 | 0.692 | O 63% |
| 146 | 13.32 to 14.05 | 0.86 | 0.15 | 0.684 | O 65% |
| 147 | 13.96 to 14.26 | 0.99 | 0.05 | 0.664 | O 61% |
| 148 | 13.98 to 14.27 | 0.99 | 0.05 | 0.663 | O 61% |
| 149 | 14.23 to 14.89 | 0.58 | 0.06 | 0.652 | O 73% |
| 150 | 14.78 to 15.46 | 0.70 | 0.26 | 0.627 | O 62% |
| 151 | 15.26 to 17.55 | 1.06 | 0.12 | 0.581 | O 83% |
| 152 | 15.39 to 17.58 | 1.11 | 0.10 | 0.578 | O 86% |
| 153 | 15.39 to 17.94 | 0.87 | 0.20 | 0.568 | O 81% |
| 154 | 17.42 to 19.53 | 0.83 | 0.10 | 0.510 | O 78% |
| 155 | 17.90 to 19.73 | 0.81 | 0.09 | 0.503 | O 77% |
| 156 | 18.02 to 19.85 | 0.69 | 0.12 | 0.497 | O 76% |
| 157 | 19.88 to 20.68 | 0.60 | 0.08 | 0.443 | O 80% |
| 158 | 20.03 to 20.71 | 0.68 | 0.02 | 0.439 | O 80% |
| 159 | 20.11 to 20.98 | 0.62 | 0.15 | 0.435 | O 81% |
| 160 | 20.64 to 21.57 | 0.65 | 0.02 | 0.418 | O 88% |
| 161 | 20.88 to 21.98 | 0.45 | 0.30 | 0.409 | O 89% |
| 162 | 22.23 to 24.51 | −0.34 | 0.09 | 0.349 | O 92% |

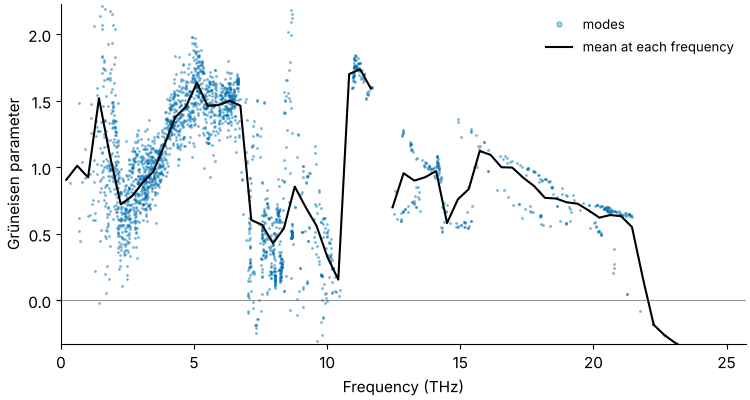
The volume Grüneisen parameters of 2,500 modes of F2 picked at random from the mesh, of which 18 lie outside the plot. A positive one softens as the crystal swells. Modes with a negative one hold 1.1% of the heat capacity at 300 K.

#### Expansion to first order

Warming at a fixed cell builds up a thermal pressure, positive in compression, whose slope with temperature is Σ c·γᵢ/V over the modes, where c is a mode's heat capacity. Letting the cell yield turns that into α = S·Σ c·γ/V. At 300 K, Cv = 2.6642 k per atom and V = 18.317 Å³ per atom, so Cv/V = 2.0082 MPa/K.

| Direction | γ, weighted by heat capacity | Thermal pressure's slope (MPa/K) | α (10⁻⁶/K) |
| --- | --- | --- | --- |
| xx | 0.892 | 1.791 | 5.93 |
| yy | 1.178 | 2.365 | 13.19 |
| zz | 1.065 | 2.139 | 10.54 |
| yz | 0.000 | 0.000 | 0.00 |
| xz | 0.016 | 0.032 | 2.54 |
| xy | 0.000 | 0.000 | 0.00 |

The first three add up to a volume coefficient of 29.7×10⁻⁶/K, and the shears are engineering strains. The tensor's principal values are 5.6, 10.9, 13.2×10⁻⁶/K. Zero-point motion alone swells the static cell by 0.47% in volume. The heat capacity at constant pressure adds T·V·α·C·α, which is 0.0257 k per atom at 300 K.

| T (K) | γ = αBV/Cv | α along a (10⁻⁶/K) | along b | along c | α volume | Volume over the static one (%) | Cp (J/(K mol of atoms)) |
| --- | --- | --- | --- | --- | --- | --- | --- |
| 30 | 1.052 | 0.45 | 2.47 | 0.80 | 3.87 | 0.473 | 2.859 |
| 40 | 1.056 | 0.77 | 3.87 | 1.66 | 6.50 | 0.478 | 4.785 |
| 50 | 1.072 | 1.10 | 5.13 | 2.71 | 9.17 | 0.486 | 6.663 |
| 75 | 1.090 | 1.96 | 7.61 | 5.16 | 15.00 | 0.516 | 10.723 |
| 100 | 1.086 | 2.81 | 9.29 | 6.85 | 19.19 | 0.559 | 13.775 |
| 125 | 1.078 | 3.54 | 10.44 | 7.93 | 22.13 | 0.611 | 16.018 |
| 150 | 1.070 | 4.14 | 11.25 | 8.65 | 24.24 | 0.669 | 17.693 |
| 200 | 1.058 | 5.01 | 12.26 | 9.53 | 26.99 | 0.798 | 19.970 |
| 250 | 1.049 | 5.57 | 12.84 | 10.04 | 28.62 | 0.937 | 21.406 |
| 300 | 1.042 | 5.93 | 13.19 | 10.37 | 29.67 | 1.083 | 22.365 |
| 350 | 1.037 | 6.19 | 13.42 | 10.59 | 30.37 | 1.233 | 23.036 |
| 400 | 1.034 | 6.36 | 13.58 | 10.74 | 30.86 | 1.387 | 23.526 |
| 450 | 1.031 | 6.49 | 13.68 | 10.86 | 31.21 | 1.542 | 23.895 |
| 500 | 1.029 | 6.59 | 13.76 | 10.94 | 31.47 | 1.698 | 24.184 |
| 600 | 1.027 | 6.72 | 13.87 | 11.06 | 31.82 | 2.015 | 24.605 |
| 700 | 1.025 | 6.80 | 13.94 | 11.13 | 32.05 | 2.335 | 24.903 |
| 800 | 1.024 | 6.85 | 13.98 | 11.18 | 32.19 | 2.656 | 25.130 |
| 900 | 1.023 | 6.89 | 14.01 | 11.22 | 32.29 | 2.978 | 25.315 |
| 1000 | 1.022 | 6.92 | 14.03 | 11.24 | 32.37 | 3.302 | 25.473 |

Under 30 K the mesh is too coarse for the few modes that count.

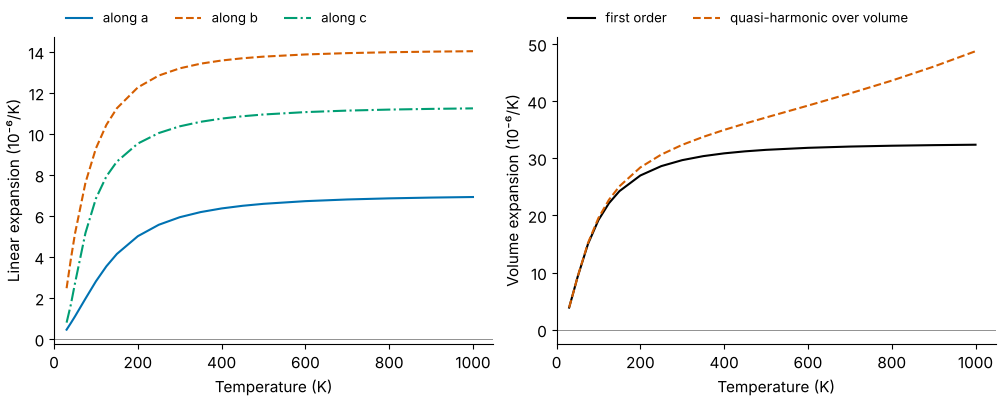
The coefficients of thermal expansion of F2, along the conventional cell's axes to first order (left) and of its volume (right). The quasi-harmonic curve ends where its least free energy leaves the volumes in the fit, or at 1,000 K.

#### The quasi-harmonic approximation over volume

At each of these volumes the cell's shape and the atoms were relaxed in the static potential, and the phonons were calculated again. Energies are in meV per atom, the static one being measured from the static minimum.

| Change (%) | Volume (Å³/atom) | Static energy | Static pressure (GPa) | Lowest mode (THz) | Mean (THz) | Phonons' free energy at 0 K | 300 K | 600 K | 900 K | In the fit |
| --- | --- | --- | --- | --- | --- | --- | --- | --- | --- | --- |
| −3.5 | 17.676 | 5.18 | 2.636 | 0.32 | 6.820 | 42.31 | −5.50 | −126.74 | −286.83 | yes |
| −2.0 | 17.951 | 1.66 | 1.470 | 0.32 | 6.737 | 41.79 | −6.57 | −128.71 | −289.73 | yes |
| −1.0 | 18.134 | 0.41 | 0.728 | 0.32 | 6.679 | 41.43 | −7.36 | −130.18 | −291.90 | yes |
| 0.0 | 18.317 | 0.00 | 0.000 | 0.32 | 6.620 | 41.07 | −8.16 | −131.65 | −294.07 | yes |
| 1.0 | 18.500 | 0.39 | −0.685 | 0.31 | 6.559 | 40.69 | −9.05 | −133.32 | −296.54 | yes |
| 2.0 | 18.683 | 1.55 | −1.337 | 0.31 | 6.499 | 40.32 | −9.92 | −134.95 | −298.95 | yes |
| 3.5 | 18.958 | 4.64 | −2.254 | 0.30 | 6.409 | 39.76 | −11.31 | −137.55 | −302.80 | yes |
| 5.0 | 19.233 | 9.24 | −3.099 | 0.30 | 6.320 | 39.20 | −12.76 | −140.28 | −306.84 | yes |
| 7.0 | 19.599 | 17.51 | −4.112 | 0.29 | 6.203 | 38.48 | −14.80 | −144.15 | −312.60 | yes |
| 9.5 | 20.057 | 30.85 | −5.181 | 0.28 | 6.069 | 37.65 | −17.19 | −148.71 | −319.37 | yes |

The static energy is fitted by a third-order Birch–Murnaghan curve, which gives the calculated pressures within 0.06 GPa, and the phonons' free energy by a parabola, which misses it at 300 K by at most 0.117 meV per atom. Their sum F is least at the equilibrium volume. There B = V·∂²F/∂V², α = (∂s/∂V)/B with s the entropy, and Cp = Cv + T·V·B·α².

| T (K) | Volume (Å³/atom) | B (GPa) | α volume (10⁻⁶/K) | The same to first order | Cp (J/(K mol of atoms)) |
| --- | --- | --- | --- | --- | --- |
| 0 | 18.3991 | 68.9 | 0.0 | 0.0 | 0.000 |
| 50 | 18.4020 | 68.7 | 9.2 | 9.2 | 6.715 |
| 75 | 18.4080 | 68.4 | 15.2 | 15.0 | 10.785 |
| 100 | 18.4157 | 68.1 | 19.6 | 19.2 | 13.836 |
| 125 | 18.4258 | 67.7 | 22.7 | 22.1 | 16.077 |
| 150 | 18.4366 | 67.3 | 25.1 | 24.2 | 17.749 |
| 200 | 18.4616 | 66.5 | 28.4 | 27.0 | 20.024 |
| 250 | 18.4890 | 65.6 | 30.7 | 28.6 | 21.460 |
| 300 | 18.5181 | 64.8 | 32.4 | 29.7 | 22.422 |
| 350 | 18.5485 | 63.9 | 33.7 | 30.4 | 23.100 |
| 400 | 18.5806 | 63.0 | 35.0 | 30.9 | 23.600 |
| 450 | 18.6134 | 62.1 | 36.1 | 31.2 | 23.984 |
| 500 | 18.6473 | 61.1 | 37.1 | 31.5 | 24.290 |
| 600 | 18.7187 | 59.2 | 39.2 | 31.8 | 24.760 |
| 700 | 18.7943 | 57.3 | 41.3 | 32.0 | 25.125 |
| 800 | 18.8741 | 55.3 | 43.6 | 32.2 | 25.442 |
| 900 | 18.9592 | 53.3 | 46.0 | 32.3 | 25.742 |
| 1000 | 19.0491 | 51.2 | 48.7 | 32.4 | 26.045 |

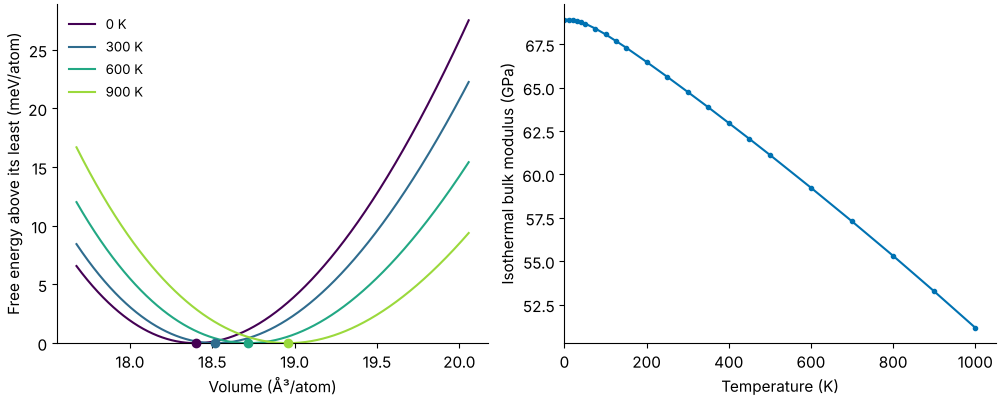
The fitted quasi-harmonic free energy of F2 against volume, each curve measured from its own lowest value, with a dot on each minimum that lies inside the range (left). The bulk modulus is the curvature at the minimum (right).

#### Error bars

The first-order calculation was repeated with a supercell of 1080 atoms, a mesh of 10×8×2 and strains of ±1.0%. Its lowest mode is 0.36 THz. At 300 K the two runs give the following.

| Run | α along a (10⁻⁶/K) | along b | along c | α volume | γ = αBV/Cv | Static B (GPa) | Cp (J/(K mol of atoms)) | Entropy (J/(K mol of atoms)) |
| --- | --- | --- | --- | --- | --- | --- | --- | --- |
| Main | 5.93 | 13.19 | 10.37 | 29.67 | 1.04 | 70.53 | 22.36 | 30.83 |
| Repeated | 5.97 | 11.71 | 10.96 | 28.85 | 1.01 | 70.26 | 22.35 | 30.83 |

The fit over volume was repeated without an outer volume.

| Fit | B (GPa) | α volume (10⁻⁶/K) |
| --- | --- | --- |
| All volumes | 64.76 | 32.35 |
| Without the smallest | 65.60 | 32.46 |
| Without the largest | 63.96 | 32.84 |

| Value | Source | Arithmetic | Change |
| --- | --- | --- | --- |
| Volume expansion, first order (10⁻⁶/K) | supercell, mesh and strain | 28.85 − 29.67 | −0.82 |
| Volume expansion, first order (10⁻⁶/K) | the two theories | 32.35 − 29.67 | 2.68 |
| Volume expansion, quasi-harmonic over volume (10⁻⁶/K) | the two theories | 29.67 − 32.35 | −2.68 |
| Volume expansion, quasi-harmonic over volume (10⁻⁶/K) | the fit's range | 32.84 − 32.35 | 0.49 |
| Grüneisen parameter, αBV/Cv | supercell, mesh and strain | 1.01 − 1.04 | −0.03 |
| Grüneisen parameter, αBV/Cv | the two theories | 2.68 × 0.0351, which is BV/Cv in 10⁶ K | 0.09 |
| Cp (J/(K mol of atoms)) | supercell, mesh and strain | 22.35 − 22.36 | −0.01 |
| Cp (J/(K mol of atoms)) | the expansion's bar | 2 × 2.80/29.67 × 0.21, which is Cp − Cv | 0.04 |
| Vibrational entropy (J/(K mol of atoms)) | supercell, mesh and strain | 30.83 − 30.83 | 0.00 |
| Static bulk modulus (GPa) | supercell, mesh and strain | 70.26 − 70.53 | −0.27 |
| Bulk modulus, quasi-harmonic over volume (GPa) | the fit's range | 65.60 − 64.76 | 0.84 |

A value's bar is the root of the sum of the squares of its changes, and at least one in the last place that is printed.

### The polymorph's values

| At 300 K | Value | Error bar | The bar covers |
| --- | --- | --- | --- |
| Volume expansion, first order (10⁻⁶/K) | 29.7 | ±2.8 | supercell, mesh and strain; the two theories |
| Volume expansion, quasi-harmonic over volume (10⁻⁶/K) | 32.4 | ±2.7 | the two theories; the fit's range |
| Grüneisen parameter, αBV/Cv | 1.04 | ±0.09 | supercell, mesh and strain; the two theories |
| Cp (J/(K mol of atoms)) | 22.36 | ±0.04 | supercell, mesh and strain; the expansion's bar |
| Vibrational entropy (J/(K mol of atoms)) | 30.83 | ±0.01 | supercell, mesh and strain |
| Static bulk modulus (GPa) | 70.5 | ±0.3 | supercell, mesh and strain |
| Bulk modulus, quasi-harmonic over volume (GPa) | 64.8 | ±0.8 | the fit's range |
| Cp (J/(g K)) | 0.398 | ±0.001 | supercell, mesh and strain; the expansion's bar |
| Debye temperature of the hot limit, from the mean square frequency (K) | 505 | not calculated | nothing |

The linear expansion of F2 at 300 K, to first order and in 10⁻⁶/K, is:

| Run | Along a | Along b | Along c | Least principal value | Middle | Greatest |
| --- | --- | --- | --- | --- | --- | --- |
| Main | 5.9 | 13.2 | 10.4 | 5.6 | 10.9 | 13.2 |
| Repeated with other settings | 6.0 | 11.7 | 11.0 | 5.6 | 11.5 | 11.7 |

As a test, six supercells were drawn from the harmonic phonons' own distribution of displacements, with zero-point motion. This is the rms force that the harmonic constants miss in them, as a share of the whole, at the first of 100, 300 and 600 K where it passes 40%. The test's supercell is smaller than the phonons', and has harmonic constants of its own. A large share need not shift an element's mean frequency much.

| T (K) | All atoms of F2 | O | Ti | Mn | Se |
| --- | --- | --- | --- | --- | --- |
| 600 | 36% | 34% | 30% | 46% | 35% |

No bar covers anharmonicity beyond the quasi-harmonic level or the functional's error. The potential has no spins, so magnetic order, its heat capacity and its coupling to the lattice are left out. For Mn in F2 46% of the rms force isn't harmonic at 600 K, so that element's motion is rough from there. No separate long-range electric term is added to the phonons, so the splitting of longitudinal from transverse optical modes is missing at Γ and rough near it. Values above room temperature assume that the phase survives.

## Thermal conductivity of the lattice of polymorph F2

The phonons here are calculated in the learned interatomic potential that was used for the structure search.

Phonons carry heat in two ways. Each mode travels as a particle until it is scattered, which gives κ = Σ c·v·v·τ/V from its heat capacity c, group velocity v and lifetime τ. Where branches lie closer together than their widths, heat also passes between them like a wave. That second part, the coherence, comes from the terms of the Green–Kubo formula that join two different branches at one wave vector, each weighted by a Lorentzian of their difference in frequency with the sum of their widths. It is negligible in simple crystals, but its share grows with temperature, and it can dominate in large or soft cells. Both need the modes' widths, and so the cubic part of the energy.

Polymorph F2's values are those of ordering F2-1 (P2_1, 54 atoms) alone. It stands for 100% of the weight at 300 K, which is its own and that of any other orderings that weren't calculated and are assigned to it. It is periodic, so disorder among the sites isn't included.

### Polymorph F2

The structure (54 atoms in the primitive cell) is at rest in the potential, and its harmonic constants come from a supercell of 2322 atoms.

#### How anharmonic it is

Six supercells were drawn at each temperature from the harmonic phonons' own distribution of displacements, with zero-point motion and without modes under 0.3 THz. The measure is the rms of the force that the harmonic constants miss, over the rms of the whole force. The test's supercell is smaller than the phonons', and has harmonic constants of its own. Perturbation theory is taken here to be rough where that passes 0.4.

| T (K) | All atoms | O | Ti | Mn | Se |
| --- | --- | --- | --- | --- | --- |
| 100 | 0.196 | 0.196 | 0.206 | 0.239 | 0.163 |
| 300 | 0.250 | 0.236 | 0.236 | 0.312 | 0.244 |
| 600 | 0.358 | 0.338 | 0.304 | 0.463 | 0.351 |

#### Third-order force constants

Each atom of the primitive cell was moved by ±0.03 Å along each axis, together with each atom within 5.91 Å of it, in a supercell of 324 atoms. That took 92,088 supercells. From the force F on a third atom, Φ = −[F(+,+) − F(+,−) − F(−,+) + F(−,−)]/(4h²), where h is the step. The constants were kept for the 59,226 ordered sets of three atoms, the first in the primitive cell, that all lie within that range of one another. They should not depend on the order of the three, and averaging over the orders changed them by 0.89%. They should also sum to zero over any one atom, since moving the whole crystal costs nothing. The cut-off breaks that rule slightly, and restoring it changed them by 1.17%.

#### Widths

A mode decays into two others, or merges with one, at a rate given by the golden rule, and its width is that rate over 2π. The sum runs over a mesh of 126 wave vectors, of which 40 are distinct, with tetrahedra for the conservation of energy. Natural isotopes add a width that doesn't depend on temperature. Widths here are full widths in THz, and a lifetime is τ = 1/(2π × width). These are the optical modes at Γ. The rule fails for a mode that is wider than its frequency, and overstates the isotopes' width in a flat branch. No separate long-range electric term is added to the phonons, so the splitting of longitudinal from transverse optical modes is missing at Γ and rough near it.

| Mode | THz | Width at 100 K | 300 K | 600 K | From isotopes | Lifetime at 300 K (ps) |
| --- | --- | --- | --- | --- | --- | --- |
| 4 | 0.76 | 0.0047 | 0.0175 | 0.0359 | 0.0000 | 9.08 |
| 5 | 0.76 | 0.0050 | 0.0187 | 0.0383 | 0.0000 | 8.51 |
| 6 | 0.86 | 0.0039 | 0.0150 | 0.0309 | 0.0000 | 10.6 |
| 7 | 0.93 | 0.0034 | 0.0137 | 0.0284 | 0.0000 | 11.6 |
| 8 | 1.32 | 0.0120 | 0.0432 | 0.0881 | 0.0001 | 3.68 |
| 9 | 1.38 | 0.0110 | 0.0401 | 0.0821 | 0.0001 | 3.96 |
| 10 | 1.55 | 0.0094 | 0.0353 | 0.0725 | 0.0004 | 4.45 |
| 11 | 1.57 | 0.0073 | 0.0269 | 0.0550 | 0.0003 | 5.86 |
| 12 | 1.63 | 0.0088 | 0.0317 | 0.0647 | 0.0003 | 4.98 |
| 13 | 1.70 | 0.0076 | 0.0291 | 0.0597 | 0.0004 | 5.41 |
| 14 | 1.72 | 0.0169 | 0.0609 | 0.1245 | 0.0007 | 2.58 |
| 15 | 1.80 | 0.0186 | 0.0666 | 0.1357 | 0.0011 | 2.35 |
| 16 | 1.80 | 0.0182 | 0.0654 | 0.1334 | 0.0004 | 2.42 |
| 17 | 1.95 | 0.0277 | 0.0962 | 0.1954 | 0.0014 | 1.63 |
| 18 | 1.98 | 0.0221 | 0.0781 | 0.1591 | 0.0012 | 2.01 |
| 19 | 2.06 | 0.0198 | 0.0723 | 0.1478 | 0.0007 | 2.18 |
| 20 | 2.10 | 0.0262 | 0.0928 | 0.1889 | 0.0020 | 1.68 |
| 21 | 2.12 | 0.0182 | 0.0671 | 0.1373 | 0.0007 | 2.35 |
| 22 | 2.15 | 0.0184 | 0.0674 | 0.1377 | 0.0008 | 2.33 |
| 23 | 2.19 | 0.0119 | 0.0446 | 0.0915 | 0.0009 | 3.50 |
| 24 | 2.23 | 0.0198 | 0.0718 | 0.1466 | 0.0006 | 2.20 |
| 25 | 2.26 | 0.0233 | 0.0841 | 0.1716 | 0.0008 | 1.87 |
| 26 | 2.29 | 0.0155 | 0.0566 | 0.1156 | 0.0010 | 2.76 |
| 27 | 2.50 | 0.0240 | 0.0865 | 0.1770 | 0.0007 | 1.83 |
| 28 | 2.56 | 0.0184 | 0.0686 | 0.1411 | 0.0009 | 2.29 |
| 29 | 2.58 | 0.0193 | 0.0715 | 0.1471 | 0.0006 | 2.21 |
| 30 | 2.61 | 0.0196 | 0.0725 | 0.1490 | 0.0009 | 2.17 |
| 31 | 2.70 | 0.0168 | 0.0633 | 0.1302 | 0.0013 | 2.46 |
| 32 | 2.70 | 0.0135 | 0.0500 | 0.1027 | 0.0017 | 3.08 |
| 33 | 2.72 | 0.0154 | 0.0597 | 0.1233 | 0.0008 | 2.63 |
| 34 | 2.76 | 0.0151 | 0.0570 | 0.1172 | 0.0013 | 2.73 |
| 35 | 2.79 | 0.0360 | 0.1216 | 0.2475 | 0.0009 | 1.30 |
| 36 | 2.80 | 0.0271 | 0.0977 | 0.2001 | 0.0011 | 1.61 |
| 37 | 2.88 | 0.0206 | 0.0736 | 0.1509 | 0.0019 | 2.11 |
| 38 | 2.91 | 0.0171 | 0.0632 | 0.1296 | 0.0012 | 2.47 |
| 39 | 3.00 | 0.0211 | 0.0753 | 0.1540 | 0.0009 | 2.09 |
| 40 | 3.06 | 0.0146 | 0.0531 | 0.1091 | 0.0012 | 2.93 |
| 41 | 3.14 | 0.0447 | 0.1422 | 0.2868 | 0.0025 | 1.10 |
| 42 | 3.20 | 0.0180 | 0.0629 | 0.1283 | 0.0017 | 2.46 |
| 43 | 3.23 | 0.0335 | 0.1154 | 0.2349 | 0.0049 | 1.32 |
| 44 | 3.25 | 0.0258 | 0.0912 | 0.1869 | 0.0022 | 1.70 |
| 45 | 3.34 | 0.0219 | 0.0783 | 0.1599 | 0.0046 | 1.92 |
| 46 | 3.36 | 0.0186 | 0.0664 | 0.1357 | 0.0029 | 2.30 |
| 47 | 3.42 | 0.0253 | 0.0900 | 0.1844 | 0.0026 | 1.72 |
| 48 | 3.46 | 0.0227 | 0.0786 | 0.1601 | 0.0022 | 1.97 |
| 49 | 3.58 | 0.0195 | 0.0671 | 0.1369 | 0.0018 | 2.31 |
| 50 | 3.59 | 0.0366 | 0.1288 | 0.2641 | 0.0018 | 1.22 |
| 51 | 3.65 | 0.0376 | 0.1267 | 0.2576 | 0.0015 | 1.24 |
| 52 | 3.74 | 0.0300 | 0.1019 | 0.2076 | 0.0014 | 1.54 |
| 53 | 3.77 | 0.0464 | 0.1497 | 0.3029 | 0.0011 | 1.06 |
| 54 | 3.89 | 0.0360 | 0.1218 | 0.2479 | 0.0016 | 1.29 |
| 55 | 3.97 | 0.0364 | 0.1246 | 0.2541 | 0.0011 | 1.27 |
| 56 | 4.01 | 0.0395 | 0.1315 | 0.2673 | 0.0018 | 1.19 |
| 57 | 4.01 | 0.0386 | 0.1301 | 0.2652 | 0.0030 | 1.20 |
| 58 | 4.05 | 0.0567 | 0.1824 | 0.3690 | 0.0021 | 0.863 |
| 59 | 4.09 | 0.0659 | 0.2051 | 0.4135 | 0.0025 | 0.767 |
| 60 | 4.14 | 0.0337 | 0.1150 | 0.2346 | 0.0024 | 1.36 |
| 61 | 4.15 | 0.0296 | 0.1016 | 0.2074 | 0.0009 | 1.55 |
| 62 | 4.20 | 0.0387 | 0.1300 | 0.2649 | 0.0013 | 1.21 |
| 63 | 4.26 | 0.0405 | 0.1333 | 0.2711 | 0.0028 | 1.17 |
| 64 | 4.38 | 0.0563 | 0.1719 | 0.3461 | 0.0017 | 0.917 |
| 65 | 4.39 | 0.0338 | 0.1170 | 0.2396 | 0.0025 | 1.33 |
| 66 | 4.47 | 0.0434 | 0.1357 | 0.2739 | 0.0010 | 1.16 |
| 67 | 4.49 | 0.0556 | 0.1704 | 0.3427 | 0.0019 | 0.924 |
| 68 | 4.64 | 0.0322 | 0.1029 | 0.2079 | 0.0043 | 1.48 |
| 69 | 4.68 | 0.0516 | 0.1788 | 0.3675 | 0.0026 | 0.877 |
| 70 | 4.86 | 0.0346 | 0.1070 | 0.2157 | 0.0019 | 1.46 |
| 71 | 4.94 | 0.0411 | 0.1315 | 0.2674 | 0.0015 | 1.20 |
| 72 | 4.95 | 0.0413 | 0.1249 | 0.2514 | 0.0053 | 1.22 |
| 73 | 5.00 | 0.0478 | 0.1448 | 0.2914 | 0.0026 | 1.08 |
| 74 | 5.02 | 0.0363 | 0.1197 | 0.2442 | 0.0008 | 1.32 |
| 75 | 5.04 | 0.0310 | 0.0975 | 0.1973 | 0.0036 | 1.57 |
| 76 | 5.10 | 0.0523 | 0.1576 | 0.3169 | 0.0034 | 0.988 |
| 77 | 5.12 | 0.0524 | 0.1558 | 0.3126 | 0.0033 | 1.00 |
| 78 | 5.15 | 0.0627 | 0.1868 | 0.3747 | 0.0044 | 0.832 |
| 79 | 5.16 | 0.0419 | 0.1381 | 0.2820 | 0.0046 | 1.12 |
| 80 | 5.25 | 0.0616 | 0.1892 | 0.3826 | 0.0021 | 0.832 |
| 81 | 5.31 | 0.0534 | 0.1786 | 0.3666 | 0.0025 | 0.879 |
| 82 | 5.33 | 0.0484 | 0.1443 | 0.2896 | 0.0024 | 1.09 |
| 83 | 5.39 | 0.0507 | 0.1507 | 0.3023 | 0.0016 | 1.04 |
| 84 | 5.43 | 0.0484 | 0.1565 | 0.3206 | 0.0018 | 1.01 |
| 85 | 5.46 | 0.0415 | 0.1254 | 0.2520 | 0.0035 | 1.23 |
| 86 | 5.50 | 0.0407 | 0.1210 | 0.2430 | 0.0033 | 1.28 |
| 87 | 5.53 | 0.0484 | 0.1481 | 0.2992 | 0.0026 | 1.06 |
| 88 | 5.68 | 0.0460 | 0.1483 | 0.3024 | 0.0022 | 1.06 |
| 89 | 5.84 | 0.0508 | 0.1543 | 0.3123 | 0.0010 | 1.02 |
| 90 | 5.92 | 0.0476 | 0.1623 | 0.3343 | 0.0017 | 0.970 |
| 91 | 5.97 | 0.0439 | 0.1270 | 0.2542 | 0.0041 | 1.21 |
| 92 | 6.09 | 0.0491 | 0.1437 | 0.2891 | 0.0026 | 1.09 |
| 93 | 6.16 | 0.0428 | 0.1241 | 0.2486 | 0.0025 | 1.26 |
| 94 | 6.18 | 0.0539 | 0.1561 | 0.3133 | 0.0037 | 0.996 |
| 95 | 6.25 | 0.0551 | 0.1987 | 0.4149 | 0.0031 | 0.789 |
| 96 | 6.29 | 0.0468 | 0.1392 | 0.2810 | 0.0032 | 1.12 |
| 97 | 6.30 | 0.0508 | 0.1606 | 0.3274 | 0.0034 | 0.971 |
| 98 | 6.35 | 0.0522 | 0.1564 | 0.3168 | 0.0070 | 0.974 |
| 99 | 6.38 | 0.0534 | 0.1570 | 0.3161 | 0.0044 | 0.986 |
| 100 | 6.46 | 0.0494 | 0.1466 | 0.2960 | 0.0041 | 1.06 |
| 101 | 6.58 | 0.0477 | 0.1409 | 0.2846 | 0.0014 | 1.12 |
| 102 | 6.66 | 0.0508 | 0.1416 | 0.2822 | 0.0063 | 1.08 |
| 103 | 6.68 | 0.0722 | 0.1944 | 0.3851 | 0.0017 | 0.812 |
| 104 | 6.74 | 0.0730 | 0.2007 | 0.3996 | 0.0005 | 0.791 |
| 105 | 6.85 | 0.0655 | 0.1835 | 0.3664 | 0.0002 | 0.867 |
| 106 | 7.02 | 0.0366 | 0.1348 | 0.2889 | 0.0028 | 1.16 |
| 107 | 7.05 | 0.0350 | 0.1281 | 0.2744 | 0.0039 | 1.21 |
| 108 | 7.45 | 0.0435 | 0.1212 | 0.2418 | 0.0015 | 1.30 |
| 109 | 7.46 | 0.0405 | 0.1139 | 0.2276 | 0.0024 | 1.37 |
| 110 | 7.53 | 0.0618 | 0.1868 | 0.3785 | 0.0148 | 0.790 |
| 111 | 7.56 | 0.0667 | 0.2104 | 0.4299 | 0.0218 | 0.685 |
| 112 | 7.58 | 0.0575 | 0.1801 | 0.3677 | 0.0022 | 0.873 |
| 113 | 7.67 | 0.0471 | 0.1418 | 0.2875 | 0.0201 | 0.983 |
| 114 | 7.70 | 0.0343 | 0.0960 | 0.1924 | 0.0114 | 1.48 |
| 115 | 7.74 | 0.0330 | 0.0867 | 0.1718 | 0.0159 | 1.55 |
| 116 | 7.74 | 0.0350 | 0.0918 | 0.1818 | 0.0211 | 1.41 |
| 117 | 8.01 | 0.0737 | 0.2381 | 0.4915 | 0.0035 | 0.659 |
| 118 | 8.03 | 0.0385 | 0.1279 | 0.2623 | 0.0180 | 1.09 |
| 119 | 8.07 | 0.0340 | 0.1116 | 0.2289 | 0.0018 | 1.40 |
| 120 | 8.18 | 0.0276 | 0.0693 | 0.1363 | 0.2028 | 0.585 |
| 121 | 8.19 | 0.0235 | 0.0656 | 0.1319 | 0.1577 | 0.713 |
| 122 | 8.22 | 0.0333 | 0.0862 | 0.1701 | 0.1400 | 0.704 |
| 123 | 8.24 | 0.0400 | 0.1010 | 0.1987 | 0.1853 | 0.556 |
| 124 | 8.28 | 0.0335 | 0.0835 | 0.1640 | 0.1422 | 0.705 |
| 125 | 8.29 | 0.0362 | 0.0898 | 0.1760 | 0.2554 | 0.461 |
| 126 | 8.62 | 0.0419 | 0.1085 | 0.2151 | 0.0279 | 1.17 |
| 127 | 8.63 | 0.0740 | 0.2249 | 0.4579 | 0.0102 | 0.677 |
| 128 | 8.63 | 0.0672 | 0.2035 | 0.4142 | 0.0058 | 0.760 |
| 129 | 8.70 | 0.0234 | 0.0564 | 0.1100 | 0.4215 | 0.333 |
| 130 | 9.02 | 0.0707 | 0.2006 | 0.4058 | 0.0212 | 0.718 |
| 131 | 9.39 | 0.0805 | 0.2496 | 0.5181 | 0.0003 | 0.637 |
| 132 | 9.40 | 0.0814 | 0.2457 | 0.5068 | 0.0001 | 0.648 |
| 133 | 9.50 | 0.1255 | 0.4194 | 0.9003 | 0.0018 | 0.378 |
| 134 | 9.50 | 0.1264 | 0.4208 | 0.9003 | 0.0007 | 0.378 |
| 135 | 9.67 | 0.0650 | 0.2544 | 0.5445 | 0.0045 | 0.615 |
| 136 | 9.82 | 0.1063 | 0.3143 | 0.6422 | 0.0082 | 0.494 |
| 137 | 10.37 | 0.0473 | 0.1288 | 0.2603 | 0.0010 | 1.23 |
| 138 | 10.56 | 0.0483 | 0.1315 | 0.2667 | 0.0000 | 1.21 |
| 139 | 10.93 | 0.1457 | 0.3654 | 0.7353 | 0.0000 | 0.436 |
| 140 | 10.93 | 0.1427 | 0.3595 | 0.7243 | 0.0014 | 0.441 |
| 141 | 11.47 | 0.1580 | 0.3704 | 0.7276 | 0.0070 | 0.422 |
| 142 | 11.47 | 0.1503 | 0.3550 | 0.6982 | 0.0069 | 0.440 |
| 143 | 12.52 | 0.2157 | 0.5643 | 1.1291 | 0.0135 | 0.275 |
| 144 | 12.79 | 0.1270 | 0.3150 | 0.6226 | 0.0000 | 0.505 |
| 145 | 12.80 | 0.1381 | 0.3424 | 0.6763 | 0.0004 | 0.464 |
| 146 | 13.71 | 0.1804 | 0.3956 | 0.7683 | 0.0000 | 0.402 |
| 147 | 14.17 | 0.1338 | 0.3655 | 0.7461 | 0.0489 | 0.384 |
| 148 | 14.18 | 0.1353 | 0.3659 | 0.7439 | 0.0564 | 0.377 |
| 149 | 14.21 | 0.1386 | 0.3442 | 0.6795 | 0.0005 | 0.462 |
| 150 | 14.81 | 0.2136 | 0.5440 | 1.0849 | 0.0005 | 0.292 |
| 151 | 15.36 | 0.2844 | 0.6234 | 1.2012 | 0.0002 | 0.255 |
| 152 | 15.36 | 0.2887 | 0.6292 | 1.2108 | 0.0006 | 0.253 |
| 153 | 15.53 | 0.4330 | 0.8127 | 1.5206 | 0.0044 | 0.195 |
| 154 | 17.34 | 0.1307 | 0.3346 | 0.6623 | 0.0016 | 0.473 |
| 155 | 17.98 | 0.2019 | 0.4139 | 0.7882 | 0.0043 | 0.381 |
| 156 | 17.99 | 0.1394 | 0.3104 | 0.6011 | 0.0060 | 0.503 |
| 157 | 20.19 | 0.1110 | 0.2238 | 0.4186 | 0.0266 | 0.636 |
| 158 | 20.61 | 0.1779 | 0.2777 | 0.4905 | 0.0224 | 0.530 |
| 159 | 20.61 | 0.1531 | 0.2414 | 0.4273 | 0.0238 | 0.600 |
| 160 | 21.57 | 0.1745 | 0.2899 | 0.5174 | 0.0019 | 0.545 |
| 161 | 22.06 | 0.1395 | 0.2370 | 0.4245 | 0.0000 | 0.671 |
| 162 | 24.56 | 1.0656 | 1.5569 | 2.6614 | 0.0000 | 0.102 |

Over the whole mesh at 300 K, with the branches numbered by frequency and the means weighted by heat capacity:

| Branch | Mean THz | Heat capacity (kJ/(m³ K)) | Mean speed (km/s) | Mean width (THz) | Particle conductivity (mW/(m K)) |
| --- | --- | --- | --- | --- | --- |
| 1 | 1.17 | 13.8 | 1.077 | 0.0503 | 94.3 |
| 2 | 1.28 | 13.8 | 0.997 | 0.0532 | 113.8 |
| 3 | 1.37 | 13.8 | 0.926 | 0.0497 | 50.5 |
| 4 | 1.42 | 13.9 | 0.948 | 0.0556 | 118.5 |
| 5 | 1.50 | 13.9 | 0.830 | 0.0496 | 33.6 |
| 6 | 1.56 | 13.9 | 0.754 | 0.0502 | 27.9 |
| 7 | 1.64 | 13.9 | 0.803 | 0.0471 | 47.1 |
| 8 | 1.70 | 13.9 | 0.622 | 0.0538 | 10.4 |
| 9 | 1.76 | 13.9 | 0.592 | 0.0530 | 11.4 |
| 10 | 1.80 | 13.9 | 0.533 | 0.0494 | 7.3 |
| 11 | 1.85 | 13.9 | 0.459 | 0.0489 | 4.7 |
| 12 | 1.89 | 13.9 | 0.409 | 0.0535 | 3.7 |
| 13 | 1.94 | 13.8 | 0.430 | 0.0537 | 4.2 |
| 14 | 2.00 | 13.8 | 0.403 | 0.0544 | 3.6 |
| 15 | 2.04 | 13.8 | 0.494 | 0.0530 | 5.5 |
| 16 | 2.09 | 13.8 | 0.509 | 0.0559 | 5.6 |
| 17 | 2.14 | 13.8 | 0.431 | 0.0545 | 4.1 |
| 18 | 2.19 | 13.8 | 0.454 | 0.0491 | 3.8 |
| 19 | 2.23 | 13.8 | 0.383 | 0.0501 | 3.0 |
| 20 | 2.27 | 13.8 | 0.406 | 0.0502 | 2.8 |
| 21 | 2.32 | 13.8 | 0.433 | 0.0513 | 3.3 |
| 22 | 2.36 | 13.8 | 0.416 | 0.0504 | 3.1 |
| 23 | 2.40 | 13.8 | 0.388 | 0.0515 | 3.1 |
| 24 | 2.44 | 13.8 | 0.407 | 0.0527 | 2.6 |
| 25 | 2.49 | 13.8 | 0.421 | 0.0522 | 4.0 |
| 26 | 2.54 | 13.8 | 0.408 | 0.0545 | 2.9 |
| 27 | 2.59 | 13.8 | 0.367 | 0.0617 | 2.1 |
| 28 | 2.64 | 13.8 | 0.414 | 0.0621 | 2.5 |
| 29 | 2.69 | 13.7 | 0.342 | 0.0655 | 1.7 |
| 30 | 2.73 | 13.7 | 0.370 | 0.0617 | 2.2 |
| 31 | 2.77 | 13.7 | 0.350 | 0.0633 | 1.9 |
| 32 | 2.80 | 13.7 | 0.327 | 0.0674 | 1.4 |
| 33 | 2.85 | 13.7 | 0.350 | 0.0737 | 1.6 |
| 34 | 2.89 | 13.7 | 0.333 | 0.0780 | 1.4 |
| 35 | 2.94 | 13.7 | 0.378 | 0.0787 | 1.9 |
| 36 | 2.97 | 13.7 | 0.338 | 0.0775 | 1.3 |
| 37 | 3.02 | 13.7 | 0.335 | 0.0790 | 1.3 |
| 38 | 3.06 | 13.7 | 0.335 | 0.0838 | 1.3 |
| 39 | 3.10 | 13.7 | 0.281 | 0.0839 | 1.0 |
| 40 | 3.14 | 13.7 | 0.284 | 0.0888 | 1.1 |
| 41 | 3.18 | 13.7 | 0.221 | 0.0941 | 0.5 |
| 42 | 3.23 | 13.7 | 0.216 | 0.0910 | 0.5 |
| 43 | 3.26 | 13.6 | 0.279 | 0.0990 | 0.7 |
| 44 | 3.30 | 13.6 | 0.239 | 0.0996 | 0.6 |
| 45 | 3.35 | 13.6 | 0.216 | 0.0978 | 0.4 |
| 46 | 3.39 | 13.6 | 0.260 | 0.1008 | 0.7 |
| 47 | 3.44 | 13.6 | 0.346 | 0.1058 | 1.3 |
| 48 | 3.49 | 13.6 | 0.336 | 0.1074 | 1.0 |
| 49 | 3.55 | 13.6 | 0.342 | 0.1124 | 0.9 |
| 50 | 3.60 | 13.6 | 0.347 | 0.1156 | 0.9 |
| 51 | 3.64 | 13.6 | 0.363 | 0.1180 | 0.9 |
| 52 | 3.69 | 13.6 | 0.375 | 0.1188 | 1.0 |
| 53 | 3.74 | 13.5 | 0.353 | 0.1188 | 1.0 |
| 54 | 3.79 | 13.5 | 0.439 | 0.1237 | 1.4 |
| 55 | 3.88 | 13.5 | 0.372 | 0.1414 | 1.0 |
| 56 | 3.93 | 13.5 | 0.388 | 0.1498 | 1.0 |
| 57 | 3.98 | 13.5 | 0.377 | 0.1398 | 0.9 |
| 58 | 4.04 | 13.5 | 0.360 | 0.1434 | 0.9 |
| 59 | 4.11 | 13.5 | 0.354 | 0.1385 | 0.9 |
| 60 | 4.15 | 13.5 | 0.396 | 0.1358 | 1.2 |
| 61 | 4.20 | 13.4 | 0.368 | 0.1415 | 0.9 |
| 62 | 4.25 | 13.4 | 0.309 | 0.1450 | 0.6 |
| 63 | 4.29 | 13.4 | 0.371 | 0.1445 | 0.9 |
| 64 | 4.34 | 13.4 | 0.361 | 0.1393 | 0.9 |
| 65 | 4.41 | 13.4 | 0.326 | 0.1348 | 0.8 |
| 66 | 4.47 | 13.4 | 0.445 | 0.1305 | 1.3 |
| 67 | 4.54 | 13.4 | 0.351 | 0.1298 | 0.9 |
| 68 | 4.60 | 13.3 | 0.368 | 0.1311 | 0.9 |
| 69 | 4.67 | 13.3 | 0.280 | 0.1387 | 0.5 |
| 70 | 4.73 | 13.3 | 0.385 | 0.1317 | 1.0 |
| 71 | 4.79 | 13.3 | 0.377 | 0.1361 | 0.9 |
| 72 | 4.85 | 13.3 | 0.401 | 0.1373 | 1.0 |
| 73 | 4.90 | 13.3 | 0.363 | 0.1432 | 0.8 |
| 74 | 4.95 | 13.3 | 0.416 | 0.1443 | 1.2 |
| 75 | 5.00 | 13.2 | 0.289 | 0.1515 | 0.6 |
| 76 | 5.05 | 13.2 | 0.272 | 0.1582 | 0.4 |
| 77 | 5.09 | 13.2 | 0.292 | 0.1610 | 0.5 |
| 78 | 5.14 | 13.2 | 0.210 | 0.1583 | 0.3 |
| 79 | 5.17 | 13.2 | 0.204 | 0.1629 | 0.2 |
| 80 | 5.22 | 13.2 | 0.251 | 0.1595 | 0.4 |
| 81 | 5.29 | 13.2 | 0.202 | 0.1487 | 0.3 |
| 82 | 5.35 | 13.1 | 0.168 | 0.1521 | 0.2 |
| 83 | 5.41 | 13.1 | 0.210 | 0.1483 | 0.3 |
| 84 | 5.47 | 13.1 | 0.291 | 0.1474 | 0.5 |
| 85 | 5.54 | 13.1 | 0.256 | 0.1489 | 0.3 |
| 86 | 5.59 | 13.1 | 0.288 | 0.1388 | 0.5 |
| 87 | 5.66 | 13.0 | 0.230 | 0.1509 | 0.3 |
| 88 | 5.72 | 13.0 | 0.291 | 0.1510 | 0.5 |
| 89 | 5.78 | 13.0 | 0.240 | 0.1514 | 0.3 |
| 90 | 5.83 | 13.0 | 0.276 | 0.1500 | 0.4 |
| 91 | 5.95 | 13.0 | 0.281 | 0.1503 | 0.5 |
| 92 | 6.01 | 12.9 | 0.345 | 0.1497 | 0.8 |
| 93 | 6.06 | 12.9 | 0.405 | 0.1543 | 0.9 |
| 94 | 6.12 | 12.9 | 0.280 | 0.1562 | 0.5 |
| 95 | 6.20 | 12.9 | 0.232 | 0.1482 | 0.3 |
| 96 | 6.25 | 12.9 | 0.201 | 0.1666 | 0.2 |
| 97 | 6.30 | 12.8 | 0.213 | 0.1719 | 0.2 |
| 98 | 6.34 | 12.8 | 0.244 | 0.1748 | 0.3 |
| 99 | 6.38 | 12.8 | 0.249 | 0.1733 | 0.3 |
| 100 | 6.43 | 12.8 | 0.257 | 0.1724 | 0.3 |
| 101 | 6.48 | 12.8 | 0.260 | 0.1680 | 0.4 |
| 102 | 6.54 | 12.8 | 0.234 | 0.1573 | 0.3 |
| 103 | 6.62 | 12.7 | 0.233 | 0.1569 | 0.4 |
| 104 | 6.65 | 12.7 | 0.229 | 0.1550 | 0.3 |
| 105 | 6.90 | 12.6 | 0.558 | 0.1703 | 1.4 |
| 106 | 7.04 | 12.6 | 0.310 | 0.1599 | 0.6 |
| 107 | 7.09 | 12.6 | 0.392 | 0.1642 | 0.9 |
| 108 | 7.28 | 12.5 | 0.666 | 0.1758 | 2.1 |
| 109 | 7.30 | 12.5 | 0.644 | 0.1695 | 1.9 |
| 110 | 7.33 | 12.5 | 0.581 | 0.1725 | 1.7 |
| 111 | 7.56 | 12.4 | 0.085 | 0.1694 | 0.0 |
| 112 | 7.58 | 12.4 | 0.117 | 0.1509 | 0.1 |
| 113 | 7.64 | 12.3 | 0.145 | 0.1407 | 0.2 |
| 114 | 7.65 | 12.3 | 0.178 | 0.1328 | 0.2 |
| 115 | 7.84 | 12.3 | 0.208 | 0.1119 | 0.3 |
| 116 | 7.85 | 12.3 | 0.194 | 0.1120 | 0.3 |
| 117 | 7.99 | 12.2 | 0.195 | 0.1647 | 0.2 |
| 118 | 8.02 | 12.2 | 0.146 | 0.1229 | 0.1 |
| 119 | 8.05 | 12.2 | 0.184 | 0.1579 | 0.2 |
| 120 | 8.14 | 12.1 | 0.178 | 0.2444 | 0.2 |
| 121 | 8.18 | 12.1 | 0.181 | 0.2162 | 0.2 |
| 122 | 8.21 | 12.1 | 0.378 | 0.2190 | 0.9 |
| 123 | 8.25 | 12.1 | 0.178 | 0.2361 | 0.2 |
| 124 | 8.27 | 12.1 | 0.169 | 0.2575 | 0.2 |
| 125 | 8.31 | 12.1 | 0.227 | 0.2223 | 0.3 |
| 126 | 8.42 | 12.0 | 0.402 | 0.2456 | 0.7 |
| 127 | 8.46 | 12.0 | 0.513 | 0.2263 | 1.0 |
| 128 | 8.57 | 12.0 | 0.564 | 0.2635 | 2.1 |
| 129 | 8.63 | 11.9 | 0.366 | 0.3249 | 1.1 |
| 130 | 8.79 | 11.9 | 0.715 | 0.2448 | 2.2 |
| 131 | 8.92 | 11.8 | 0.722 | 0.2565 | 2.4 |
| 132 | 8.93 | 11.8 | 0.732 | 0.2697 | 2.4 |
| 133 | 9.45 | 11.6 | 0.755 | 0.2941 | 1.7 |
| 134 | 9.70 | 11.5 | 0.540 | 0.3177 | 0.7 |
| 135 | 9.78 | 11.4 | 0.499 | 0.2878 | 0.6 |
| 136 | 9.90 | 11.4 | 0.409 | 0.2718 | 0.5 |
| 137 | 10.15 | 11.3 | 0.411 | 0.1944 | 0.7 |
| 138 | 10.22 | 11.2 | 0.527 | 0.1991 | 1.1 |
| 139 | 11.00 | 10.9 | 0.161 | 0.3831 | 0.1 |
| 140 | 11.01 | 10.8 | 0.165 | 0.3849 | 0.1 |
| 141 | 11.36 | 10.7 | 0.523 | 0.3711 | 0.5 |
| 142 | 11.37 | 10.7 | 0.518 | 0.3614 | 0.5 |
| 143 | 12.80 | 10.0 | 0.689 | 0.5771 | 0.5 |
| 144 | 13.15 | 9.8 | 0.676 | 0.5335 | 0.9 |
| 145 | 13.35 | 9.7 | 1.201 | 0.3466 | 2.5 |
| 146 | 13.60 | 9.5 | 0.996 | 0.3920 | 1.8 |
| 147 | 14.15 | 9.3 | 0.349 | 0.3965 | 0.2 |
| 148 | 14.17 | 9.3 | 0.326 | 0.4009 | 0.2 |
| 149 | 14.46 | 9.1 | 0.615 | 0.3273 | 0.8 |
| 150 | 15.14 | 8.8 | 0.704 | 0.5636 | 0.6 |
| 151 | 16.37 | 8.1 | 2.432 | 0.4770 | 7.2 |
| 152 | 16.42 | 8.1 | 2.441 | 0.4556 | 7.4 |
| 153 | 16.70 | 7.9 | 2.856 | 0.6002 | 8.9 |
| 154 | 18.34 | 7.1 | 2.621 | 0.3968 | 7.7 |
| 155 | 18.54 | 7.0 | 2.357 | 0.3717 | 6.9 |
| 156 | 18.73 | 6.9 | 2.192 | 0.3511 | 7.4 |
| 157 | 20.31 | 6.2 | 0.717 | 0.2849 | 0.7 |
| 158 | 20.46 | 6.1 | 0.729 | 0.2742 | 0.9 |
| 159 | 20.56 | 6.1 | 1.235 | 0.3275 | 2.1 |
| 160 | 21.10 | 5.8 | 0.877 | 0.4357 | 0.7 |
| 161 | 21.39 | 5.7 | 1.909 | 0.3724 | 4.2 |
| 162 | 23.35 | 4.9 | 2.449 | 0.4461 | 4.3 |

The heat capacity comes to 2.01 MJ/(m³ K), and the last column to 0.736 W/(m K). The mean mode moves at 0.45 km/s and has a width of 0.16 THz, against a mean spacing between branches of 24.51/162 = 0.15 THz. Weighted by the particle conductivity, the median speed is 2.05 km/s, the median lifetime 7.6 ps and the median mean free path 17 nm.

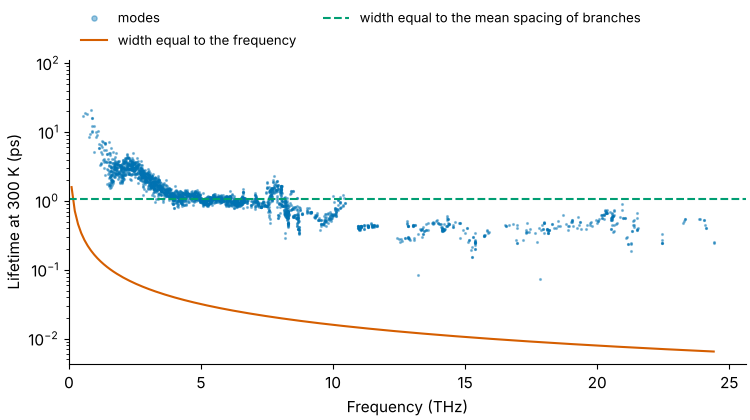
The lifetimes at 300 K of 2,500 modes of F2, picked at random from the mesh's distinct wave vectors. Modes below the dashed line overlap their neighbours, as do some above it where branches crowd. Below the solid line a mode would hardly oscillate, and none of those drawn lies there.

#### The conductivity

Conductivities are in W/(m K). x, y and z are the Cartesian axes in which the conventional cell's unit vectors are a = (1.000, 0.000, 0.000), b = (0.000, 1.000, 0.000), c = (−0.062, 0.000, 0.998).

| T (K) | xx | yy | zz | yz | xz | xy | Mean as particles | Mean between branches | Mean in total | Width ÷ frequency, capped at 100%, mean by heat capacity |
| --- | --- | --- | --- | --- | --- | --- | --- | --- | --- | --- |
| 50 | 5.408 | 6.212 | 6.781 | 0.000 | −0.584 | 0.000 | 6.064 | 0.070 | 6.133 | 0.3% |
| 100 | 2.197 | 2.617 | 2.482 | 0.000 | −0.183 | 0.000 | 2.232 | 0.200 | 2.432 | 0.8% |
| 150 | 1.542 | 1.877 | 1.653 | 0.000 | −0.103 | 0.000 | 1.415 | 0.276 | 1.691 | 1.3% |
| 200 | 1.271 | 1.575 | 1.311 | 0.000 | −0.070 | 0.000 | 1.066 | 0.320 | 1.386 | 1.7% |
| 300 | 1.023 | 1.288 | 1.003 | 0.000 | −0.040 | 0.000 | 0.736 | 0.369 | 1.105 | 2.6% |
| 400 | 0.900 | 1.132 | 0.858 | 0.000 | −0.026 | 0.000 | 0.568 | 0.396 | 0.963 | 3.4% |
| 500 | 0.823 | 1.027 | 0.773 | 0.000 | −0.018 | 0.000 | 0.462 | 0.412 | 0.875 | 4.3% |
| 600 | 0.771 | 0.953 | 0.716 | 0.000 | −0.013 | 0.000 | 0.390 | 0.424 | 0.813 | 5.2% |
| 750 | 0.719 | 0.875 | 0.659 | 0.000 | −0.008 | 0.000 | 0.315 | 0.436 | 0.751 | 6.5% |
| 900 | 0.684 | 0.821 | 0.620 | 0.000 | −0.005 | 0.000 | 0.264 | 0.444 | 0.708 | 7.8% |

At 300 K the principal values are 0.972, 1.05 and 1.29, and the terms between branches give 33% of the mean. From 300 to 600 K the mean goes as T to the power −0.44, where particles with a classical heat capacity would give −1. The value at 50 K hangs on few modes, and is the least sure.

With the heat capacity C, the mean conductivity gives the diffusivity κ/C, which sets how fast a change of temperature spreads, and the effusivity √(κC), which sets how much heat a surface takes up.

| T (K) | κ (W/(m K)) | C (MJ/(m³ K)) | Diffusivity (mm²/s) | Effusivity (W √s/(m² K)) |
| --- | --- | --- | --- | --- |
| 100 | 2.43 | 1.25 | 1.95 | 1740 |
| 300 | 1.11 | 2.01 | 0.550 | 1490 |
| 600 | 0.813 | 2.19 | 0.372 | 1330 |

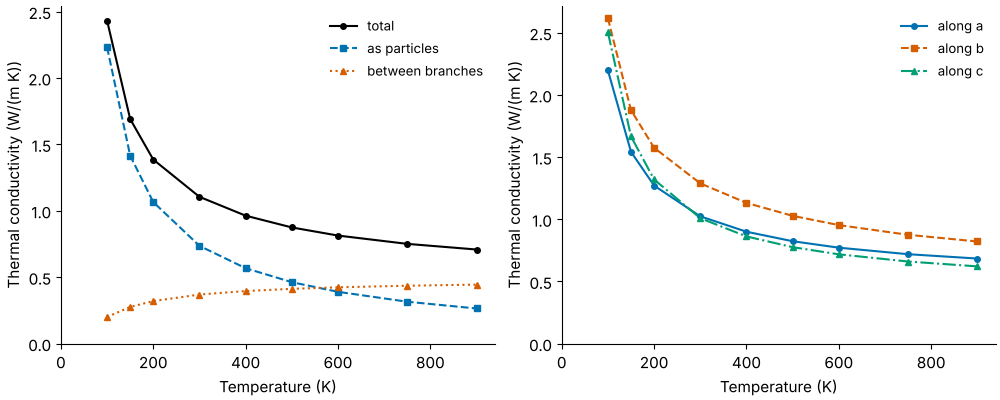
The lattice's thermal conductivity of F2, from the first run (on a mesh, with Lorentzian lines), as the mean over directions with its two parts (left), and in total along the conventional cell's axes (right).

#### Which phonons carry it

| Frequency (THz) | Particle conductivity at 300 K (mW/(m K)) |
| --- | --- |
| 0.00 to 1.23 | 397.2 |
| 1.23 to 2.46 | 173.0 |
| 2.46 to 3.68 | 36.0 |
| 3.68 to 4.91 | 20.4 |
| 4.91 to 6.14 | 9.5 |
| 6.14 to 7.37 | 10.0 |
| 7.37 to 8.60 | 9.8 |
| 8.60 to 9.82 | 10.3 |
| 9.82 to 11.05 | 2.7 |
| 11.05 to 12.28 | 1.0 |
| 12.28 to 13.51 | 3.5 |
| 13.51 to 14.74 | 3.2 |
| 14.74 to 15.96 | 7.6 |
| 15.96 to 17.19 | 12.6 |
| 17.19 to 18.42 | 11.4 |
| 18.42 to 19.65 | 14.7 |
| 19.65 to 20.88 | 3.9 |
| 20.88 to 22.10 | 4.8 |
| 22.10 to 23.33 | 3.2 |
| 23.33 to 24.56 | 1.1 |

| Mean free path up to (nm) | Share of the particle conductivity |
| --- | --- |
| 0.24 | 0.7% |
| 0.48 | 3.8% |
| 0.96 | 12.7% |
| 1.9 | 25.3% |
| 3.9 | 31.5% |
| 7.7 | 39.8% |
| 15 | 48.6% |
| 31 | 63.1% |
| 62 | 84.1% |
| 124 | 86.4% |

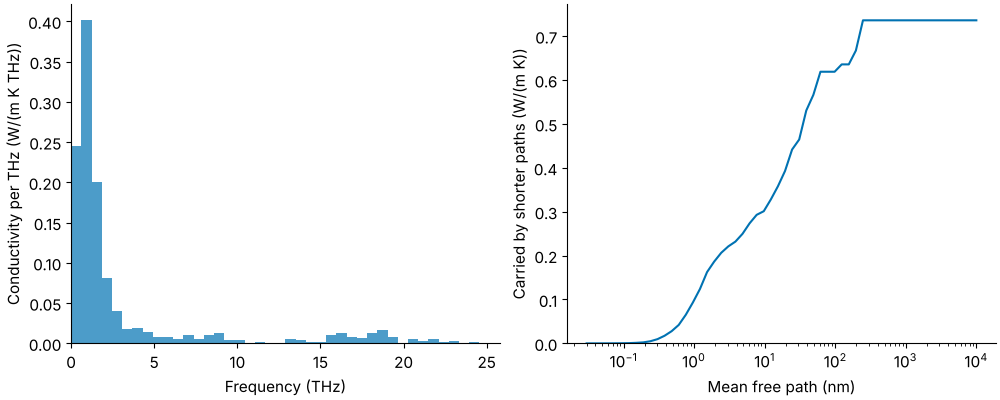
Which phonons of F2 carry the particle part of the conductivity at 300 K, by frequency (left) and accumulated over mean free path (right). Half of it comes from under 1.1 THz, and half from paths shorter than 17 nm.

Walls a distance L apart add a rate of about v/L to each mode. This is the mean conductivity with them, taking the terms between branches as unchanged, beside that of an isotopically pure crystal.

| T (K) | Large crystal | L = 10 nm | L = 30 nm | L = 100 nm | L = 1,000 nm | No isotopes |
| --- | --- | --- | --- | --- | --- | --- |
| 100 | 2.43 | 0.691 | 1.00 | 1.43 | 2.14 | 2.47 |
| 300 | 1.11 | 0.714 | 0.832 | 0.951 | 1.08 | 1.11 |
| 600 | 0.813 | 0.657 | 0.715 | 0.765 | 0.806 | 0.816 |

#### Convergence

At 300 K, as means over directions in W/(m K):

| Run | Wave vectors | Range of the constants (Å) | As particles | Between branches | Total |
| --- | --- | --- | --- | --- | --- |
| Main | 126 | 5.91 | 0.736 | 0.369 | 1.105 |
| Coarser mesh | 30 | 5.91 | 0.540 | 0.391 | 0.931 |
| Coarser mesh and shorter range | 30 | 4.83 | 0.592 | 0.388 | 0.980 |

The runs' differences give an error bar on the mean at 300 K. Where the finer mesh gives more, what a mesh misses is taken to go as its spacing.

| Source | Arithmetic | Change (W/(m K)) |
| --- | --- | --- |
| Mesh, carried on to an endless one | (1.105 − 0.931)/(∛(126/30) − 1) | 0.284 |
| Range of the constants | 0.980 − 0.931 | 0.049 |

The root of the sum of their squares is 0.288 W/(m K).

A finite mesh misses the longest sound waves, and relaxation times treat collisions that keep the crystal momentum as if they resisted the flow. Both tend to make the value too low, and leaving out four-phonon scattering and defects makes it too high.

### The polymorph's values

At 300 K the mean is 1.1 ± 0.3 W/(m K). That bar is the mean's alone, and covers the mesh and the range of the third-order constants, but those constants weren't tested against DFT for F2. It doesn't cover the harmonic supercell's size, four-phonon scattering, the shift of frequencies with temperature or defects, which may matter more.

At 300 K F2 conducts 1.02, 1.29 and 1.01 W/(m K) along its conventional axes a, b and c. Half of its particle part comes from mean free paths under 17 nm, and grains of 30 nm would bring the mean down to 0.832 W/(m K).

A screw axis or glide plane pairs bands on the zone's faces. Where the mesh has points there, their heat can be counted as coherence, so that share may be too high and the particle part too low. The total is hardly affected, but the figures for grains and free paths rest on the particle part. Along the cell's longest repeat F2 conducts 1.00 W/(m K) at 300 K on the main mesh, and 0.492 on the coarser one. The main mesh is fine along that line and coarse across it, which can overstate the sound waves that run that way. So that value and the anisotropy aren't converged. In F2 a coarser mesh changes the value at 300 K by −16%, so it isn't converged to better than that. The potential has no spins, so magnetic order, its heat capacity and its coupling to the lattice are left out. For Mn in F2 46% of the rms force isn't harmonic at 600 K, so that element's motion is rough from there. No separate long-range electric term is added to the phonons, so the splitting of longitudinal from transverse optical modes is missing at Γ and rough near it. The values are for a perfect crystal, and assume that the phase survives at each temperature.

## Inelastic neutron scattering of polymorph F2

The phonons here are calculated in the learned interatomic potential that was used for the structure search.

A neutron that creates a phonon loses that phonon's energy, so the scattering at each momentum transfer Q maps the spectrum. For one mode of angular frequency ω and eigenvector e, the strength is |Σ b·exp(−Q·U·Q/2)·(Q·e)/√m|²·(n + 1)·ħ/(2ω). Σ runs over the primitive cell's N atoms, b is the natural element's coherent scattering length in pymatgen's table, U the atom's mean square displacement, m its mass and n the mode's occupation. The dynamical matrix is taken at Q with the atoms' positions in its phases, so e already holds the phase factor through which the atoms interfere. S(Q, E) is the sum of the strengths in an energy bin, averaged over the directions of Q, and divided by N and by the bin's width. Modes under 0.1 THz are left out.

Polymorph F2's values are those of ordering F2-1 (P2_1, 54 atoms) alone. It stands for 100% of the weight at 300 K, which is its own and that of any other orderings that weren't calculated and are assigned to it. It is periodic, so disorder among the sites isn't included.

### Polymorph F2

The phonons are the learned potential's, from a supercell of 2322 atoms. In each of 40 shells of Q, 0.25 1/Å thick, 100 vectors were drawn at random. The table gives S(Q, E) in thousandths of fm² per meV and atom, averaged over ranges of Q in 1/Å. Empty rows are skipped. Below the optical modes the scattering comes from few of the vectors, and is the least sure. Warming fills the low modes, but its thermal factor also weakens every one-phonon line, so the warm spectrum can lie under the cold one at high energies.

| Energy (meV) | 20 K, Q 0 to 2 | 20 K, Q 2 to 4 | 20 K, Q 4 to 6 | 20 K, Q 6 to 8 | 20 K, Q 8 to 10 | 300 K, Q 2 to 10 |
| --- | --- | --- | --- | --- | --- | --- |
| 0.0 to 2.6 | 0.4 | 11.2 | 7.7 | 37.1 | 55.6 | 190.7 |
| 2.6 to 5.3 | 1.2 | 13.1 | 34.8 | 65.2 | 95.5 | 205.0 |
| 5.3 to 7.9 | 5.7 | 46.0 | 112.5 | 218.1 | 338.8 | 460.7 |
| 7.9 to 10.5 | 6.0 | 47.5 | 120.6 | 218.4 | 353.0 | 376.1 |
| 10.5 to 13.2 | 5.7 | 40.0 | 99.5 | 181.6 | 292.0 | 267.9 |
| 13.2 to 15.8 | 4.7 | 27.7 | 76.0 | 132.2 | 214.8 | 173.1 |
| 15.8 to 18.4 | 2.7 | 19.3 | 51.4 | 93.7 | 143.1 | 103.6 |
| 18.4 to 21.1 | 2.0 | 16.1 | 42.9 | 75.2 | 117.5 | 76.3 |
| 21.1 to 23.7 | 1.3 | 14.2 | 38.0 | 65.4 | 101.8 | 60.7 |
| 23.7 to 26.4 | 1.2 | 13.3 | 33.4 | 62.0 | 90.8 | 52.6 |
| 26.4 to 29.0 | 0.8 | 8.2 | 20.1 | 36.7 | 55.4 | 30.4 |
| 29.0 to 31.6 | 1.9 | 14.5 | 36.9 | 65.8 | 95.1 | 53.2 |
| 31.6 to 34.3 | 3.0 | 15.3 | 42.3 | 79.7 | 116.4 | 59.3 |
| 34.3 to 36.9 | 1.5 | 7.4 | 21.2 | 38.0 | 55.1 | 27.2 |
| 36.9 to 39.5 | 0.4 | 2.4 | 6.0 | 11.3 | 17.7 | 8.1 |
| 39.5 to 42.2 | 1.3 | 5.7 | 15.3 | 26.7 | 39.8 | 19.0 |
| 42.2 to 44.8 | 0.3 | 1.3 | 2.7 | 4.9 | 7.5 | 3.7 |
| 44.8 to 47.4 | 0.9 | 6.1 | 15.0 | 26.7 | 38.8 | 18.5 |
| 47.4 to 50.1 | 0.2 | 0.9 | 2.4 | 4.9 | 7.7 | 3.3 |
| 50.1 to 52.7 | 0.0 | 0.3 | 0.9 | 1.9 | 2.5 | 1.0 |
| 52.7 to 55.3 | 0.3 | 2.4 | 6.0 | 11.6 | 15.5 | 7.1 |
| 55.3 to 58.0 | 0.3 | 1.8 | 4.4 | 7.7 | 11.3 | 5.1 |
| 58.0 to 60.6 | 0.5 | 2.9 | 7.6 | 14.1 | 19.2 | 8.8 |
| 60.6 to 63.3 | 0.2 | 1.0 | 2.5 | 4.7 | 6.8 | 2.7 |
| 63.3 to 65.9 | 0.1 | 1.2 | 3.3 | 6.6 | 9.9 | 4.2 |
| 65.9 to 68.5 | 0.1 | 0.7 | 1.6 | 3.3 | 4.6 | 2.1 |
| 68.5 to 71.2 | 0.1 | 0.8 | 1.8 | 3.3 | 4.7 | 2.1 |
| 71.2 to 73.8 | 0.1 | 1.1 | 2.8 | 4.5 | 6.8 | 3.0 |
| 73.8 to 76.4 | 0.2 | 1.4 | 3.9 | 6.4 | 10.5 | 4.3 |
| 76.4 to 79.1 | 0.1 | 0.7 | 1.9 | 3.3 | 4.7 | 2.1 |
| 79.1 to 81.7 | 0.1 | 0.5 | 1.2 | 2.5 | 2.8 | 1.4 |
| 81.7 to 84.3 | 0.1 | 1.0 | 2.5 | 5.2 | 6.5 | 2.9 |
| 84.3 to 87.0 | 0.4 | 2.2 | 5.9 | 10.4 | 14.0 | 6.4 |
| 87.0 to 89.6 | 0.3 | 1.3 | 3.2 | 5.3 | 8.7 | 3.6 |
| 89.6 to 92.2 | 0.1 | 0.3 | 0.8 | 1.3 | 1.6 | 0.7 |
| 92.2 to 94.9 | 0.0 | 0.2 | 0.5 | 0.8 | 1.3 | 0.5 |
| 94.9 to 97.5 | 0.0 | 0.2 | 0.5 | 0.9 | 1.3 | 0.5 |
| 97.5 to 100.2 | 0.1 | 0.3 | 0.7 | 1.4 | 2.1 | 0.8 |
| 100.2 to 102.8 | 0.0 | 0.1 | 0.3 | 0.5 | 0.7 | 0.3 |

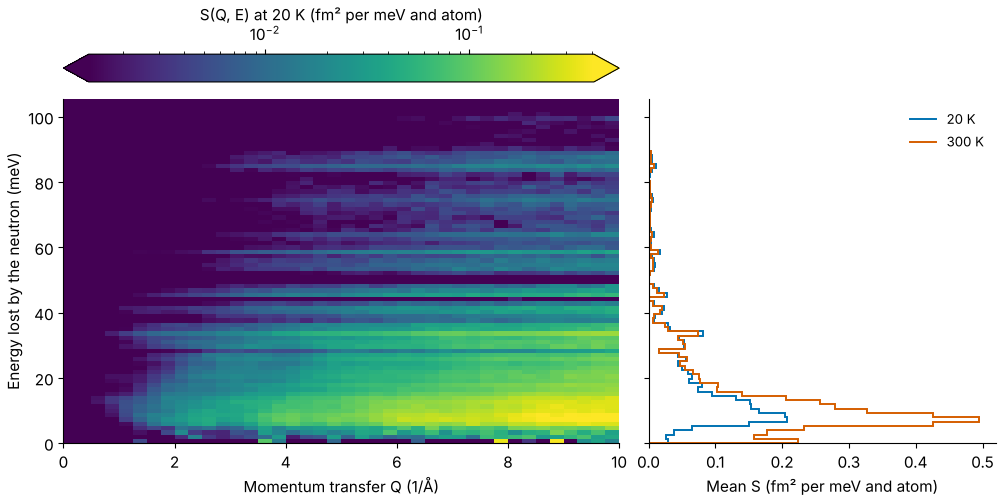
The coherent one-phonon scattering by a powder of F2 at 20 K (left, on a logarithmic scale), and its mean over Q from 2 to 10 1/Å at two temperatures (right). The speckle comes from sampling 100 vectors in each shell of Q.

These are the peaks of the mean spectrum at 20 K. A peak is a bin, 1.32 meV wide, that stands over three combined standard errors above the dip between it and any higher one. The search starts after the first bin that lies wholly above 0.1 THz, and at most the ten highest are listed.

| Energy (meV) | THz | S (fm² per meV and atom) | Standard error of S over ten batches of directions |
| --- | --- | --- | --- |
| 7.2 | 1.75 | 0.2073 | ±0.0040 |
| 17.8 | 4.30 | 0.0795 | ±0.0011 |
| 20.4 | 4.94 | 0.0646 | ±0.0006 |
| 25.7 | 6.21 | 0.0559 | ±0.0008 |
| 29.7 | 7.17 | 0.0535 | ±0.0010 |
| 33.6 | 8.13 | 0.0814 | ±0.0010 |
| 41.5 | 10.04 | 0.0229 | ±0.0005 |
| 45.5 | 10.99 | 0.0277 | ±0.0005 |
| 58.6 | 14.18 | 0.0175 | ±0.0002 |
| 85.0 | 20.55 | 0.0110 | ±0.0002 |

### Limits

As a test, six supercells were drawn from the harmonic phonons' own distribution of displacements, with zero-point motion. This is the rms force that the harmonic constants miss in them, as a share of the whole, at the first of 100, 300 and 600 K where it passes 40%. The test's supercell is smaller than the phonons', and has harmonic constants of its own. A large share need not shift an element's mean frequency much.

| T (K) | All atoms of F2 | O | Ti | Mn | Se |
| --- | --- | --- | --- | --- | --- |
| 600 | 36% | 34% | 30% | 46% | 35% |

The bars cover the sampling alone. Incoherent scattering, absorption, scattering by several phonons and the modes' widths are left out, as is which Q and E an instrument can reach. For Mn in F2 46% of the rms force isn't harmonic at 600 K, so that element's motion is rough from there. No separate long-range electric term is added to the phonons, so the splitting of longitudinal from transverse optical modes is missing at Γ and rough near it. The potential has no spins, and magnetic scattering is left out.

## Powder patterns and thermal motion of polymorph F2

DFT here is VASP in r²SCAN+rVV10.

The phonons here are calculated in the learned interatomic potential that was used for the structure search.

A powder pattern is how a laboratory would recognise the phase. The lines' places follow from the cell by Bragg's law, λ = 2d sin θ, and their strengths from the structure factor F = Σ f·exp(−2π² g·U·g)·exp(2πi g·r), summed over the atoms. Here g is the reciprocal vector of length 1/d, r an atom's place, U its tensor of mean square displacements, and f its scattering strength. For X-rays f starts at the atomic number and falls with sin θ/λ, and for neutrons it's a fixed length, which doesn't grow with the atomic number. Both come from standard tables for neutral, natural atoms. The wavelength is set to λ = 1.5406 Å (copper Kα₁) throughout.

Polymorph F2's values are those of ordering F2-1 (P2_1, 54 atoms) alone. It stands for 100% of the weight at 300 K, which is its own and that of any other orderings that weren't calculated and are assigned to it. It is periodic, so disorder among the sites isn't included.

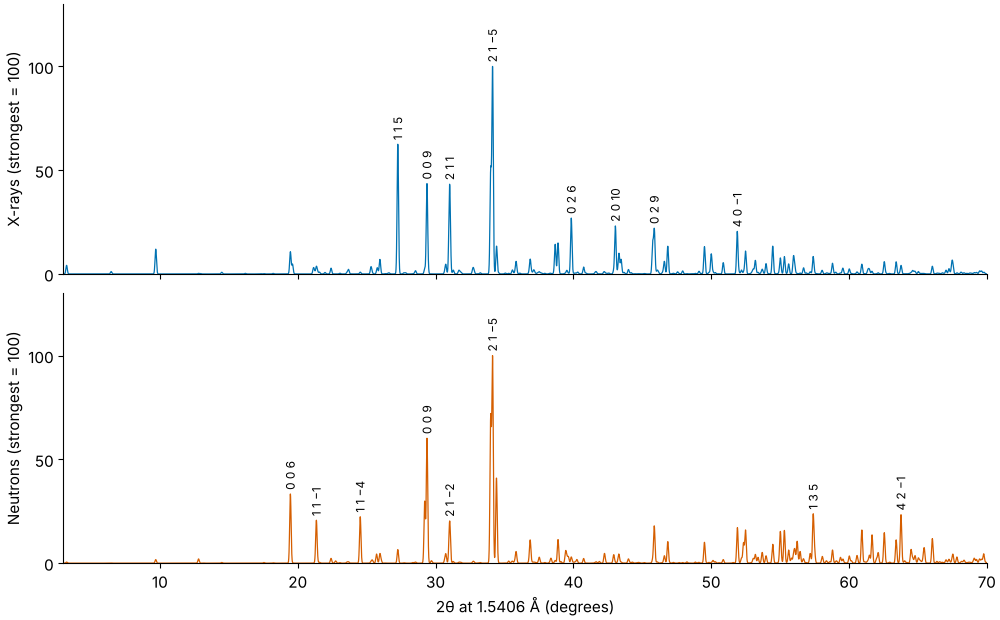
The calculated powder pattern of F2, for X-rays (top) and neutrons (bottom). Lines are given a full width of 0.12°, and some strong peaks are labelled, in the conventional cell of F2, by the reflection that adds the most at their top.

### Polymorph F2

DFT's static cell, in P2_1, has a = 7.025, b = 5.183 and c = 27.281 Å, with α = 90.0°, β = 93.4° and γ = 90.0°. The thermal strain comes from the learned potential's phonons in twelve strained cells. To first order it is the elastic compliance times Σ E·γ/V, where E is a mode's energy with its zero-point part, γ its Grüneisen tensor and V the volume. At 300 K that gives 0.25%, 0.45% and 0.37% along a, b and c. The cell then has a = 7.043, b = 5.207 and c = 27.383 Å, with α = 90.0°, β = 93.3° and γ = 90.0°, which is 1.1% larger in volume. The fractional coordinates are left as DFT's.

#### Thermal motion

An atom of mass m has U = Σ E·e·e*/(m·ω²), averaged over the mesh's wave vectors and summed over the branches, where E is a mode's energy with its zero-point part and e the atom's part of its eigenvector. These come from the learned potential's harmonic phonons, on a mesh of 14×10×2. A finite mesh misses a little of the longest waves' motion. At 300 K the distinct sites have the following, in Å², with B = 8π²U for the mean.

| Element and Wyckoff letter | x | y | z | Least U | Middle | Greatest | Mean U | B |
| --- | --- | --- | --- | --- | --- | --- | --- | --- |
| O a | 0.8536 | 0.8763 | 0.0142 | 0.0079 | 0.0105 | 0.0160 | 0.0114 | 0.90 |
| O a | 0.5669 | 0.2494 | 0.9911 | 0.0072 | 0.0169 | 0.0179 | 0.0140 | 1.10 |
| O a | 0.1817 | 0.8619 | 0.3443 | 0.0061 | 0.0106 | 0.0117 | 0.0095 | 0.75 |
| O a | 0.4851 | 0.3611 | 0.3268 | 0.0062 | 0.0105 | 0.0117 | 0.0095 | 0.75 |
| O a | 0.7488 | 0.8108 | 0.3395 | 0.0058 | 0.0084 | 0.0117 | 0.0087 | 0.68 |
| O a | 0.9189 | 0.3108 | 0.3315 | 0.0058 | 0.0084 | 0.0118 | 0.0087 | 0.68 |
| Ti a | 0.3838 | 0.4757 | 0.9677 | 0.0065 | 0.0081 | 0.0093 | 0.0080 | 0.63 |
| Ti a | 0.7049 | 0.4928 | 0.3058 | 0.0054 | 0.0061 | 0.0068 | 0.0061 | 0.48 |
| Ti a | 0.9621 | 0.9925 | 0.3655 | 0.0054 | 0.0061 | 0.0068 | 0.0061 | 0.48 |
| Mn a | 0.0518 | 0.6082 | 0.0380 | 0.0094 | 0.0137 | 0.0186 | 0.0139 | 1.10 |
| Mn a | 0.0790 | 0.5074 | 0.8299 | 0.0098 | 0.0117 | 0.0154 | 0.0123 | 0.97 |
| Mn a | 0.1960 | 0.4804 | 0.3222 | 0.0080 | 0.0100 | 0.0182 | 0.0121 | 0.96 |
| Mn a | 0.4155 | 0.4870 | 0.1720 | 0.0103 | 0.0121 | 0.0142 | 0.0122 | 0.96 |
| Mn a | 0.2581 | 0.0008 | 0.4977 | 0.0097 | 0.0114 | 0.0152 | 0.0121 | 0.95 |
| Mn a | 0.4707 | 0.9799 | 0.3488 | 0.0080 | 0.0099 | 0.0178 | 0.0119 | 0.94 |
| Se a | 0.6733 | 0.6981 | 0.1162 | 0.0070 | 0.0084 | 0.0104 | 0.0086 | 0.68 |
| Se a | 0.8143 | 0.3125 | 0.8813 | 0.0078 | 0.0096 | 0.0121 | 0.0098 | 0.78 |
| Se a | 0.8475 | 0.3230 | 0.0937 | 0.0077 | 0.0099 | 0.0117 | 0.0098 | 0.77 |
| Se a | 0.6291 | 0.6702 | 0.9033 | 0.0073 | 0.0088 | 0.0200 | 0.0120 | 0.95 |
| Se a | 0.0057 | 0.6915 | 0.4444 | 0.0065 | 0.0081 | 0.0096 | 0.0081 | 0.64 |
| Se a | 0.1587 | 0.2935 | 0.2285 | 0.0076 | 0.0114 | 0.0133 | 0.0108 | 0.85 |
| Se a | 0.2004 | 0.3275 | 0.4241 | 0.0075 | 0.0091 | 0.0102 | 0.0089 | 0.71 |
| Se a | 0.5090 | 0.7920 | 0.4421 | 0.0076 | 0.0115 | 0.0124 | 0.0105 | 0.83 |
| Se a | 0.9447 | 0.6463 | 0.2374 | 0.0064 | 0.0088 | 0.0243 | 0.0132 | 1.04 |
| Se a | 0.6590 | 0.1856 | 0.2269 | 0.0065 | 0.0083 | 0.0097 | 0.0082 | 0.65 |
| Se a | 0.7223 | 0.1467 | 0.4337 | 0.0062 | 0.0089 | 0.0219 | 0.0123 | 0.97 |
| Se a | 0.4678 | 0.8189 | 0.2471 | 0.0078 | 0.0091 | 0.0098 | 0.0089 | 0.70 |

| T (K) | Mean U of O | Mean U of Ti | Mean U of Mn | Mean U of Se |
| --- | --- | --- | --- | --- |
| 0 | 0.0037 | 0.0017 | 0.0026 | 0.0019 |
| 100 | 0.0050 | 0.0028 | 0.0047 | 0.0038 |
| 200 | 0.0074 | 0.0047 | 0.0085 | 0.0069 |
| 300 | 0.0103 | 0.0067 | 0.0124 | 0.0101 |
| 400 | 0.0133 | 0.0088 | 0.0164 | 0.0134 |
| 600 | 0.0194 | 0.0130 | 0.0245 | 0.0199 |
| 900 | 0.0288 | 0.0194 | 0.0366 | 0.0298 |

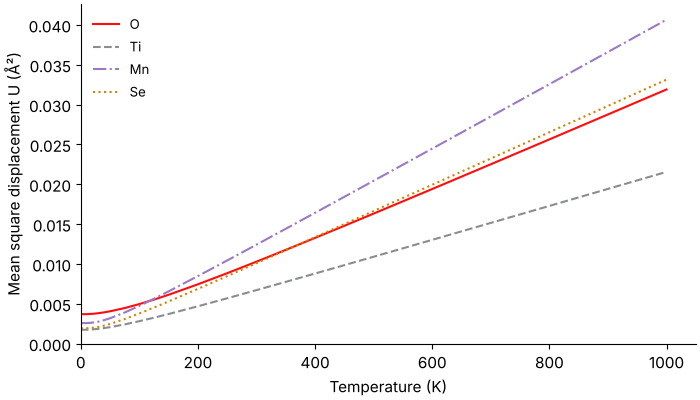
The harmonic mean square displacement along one direction in F2, averaged over directions and over each element's atoms. What remains at 0 K is zero-point motion.

#### The strongest X-ray line, worked through

For 2 1 −5, d = 2.6244 Å, so 2θ = 34.14° and sin θ/λ = 0.1905 per Å. Each element's sum is over its atoms in the calculated cell of 54, and holds their phases and thermal factors.

| Element | f (electrons) | Sum, real part | Imaginary part |
| --- | --- | --- | --- |
| O | 5.78 | 8.551 | 4.461 |
| Ti | 16.34 | −0.236 | −3.287 |
| Mn | 19.34 | 0.123 | −5.079 |
| Se | 27.35 | 20.291 | −1.030 |

Adding f times each sum gives |F| = 622.4 electrons. The line's strength is |F|² times the number of equivalent reflections, 4, times the Lorentz and polarisation factor (1 + cos²2θ)/(sin²θ·cos θ) = 20.5. Neutrons have the same form without the factor 1 + cos²2θ.

#### Lines

From 2θ = 3.1° to 70°, 162 distinct reflections reach 1% of the strongest for X-rays or for neutrons. These are the 150 strongest. Reflections that overlap are listed apart.

| h k l | d (Å) | 2θ (°) | Equivalents | X-ray F (electrons) | X-ray strength (strongest = 100) | Neutron F (fm) | Neutron strength (strongest = 100) |
| --- | --- | --- | --- | --- | --- | --- | --- |
| 0 0 1 | 27.3367 | 3.23 | 2 | 18.2 | 5.3 | 2.4 | 0.6 |
| 0 0 2 | 13.6684 | 6.46 | 2 | 19.3 | 1.5 | 1.8 | 0.1 |
| 0 0 3 | 9.1122 | 9.70 | 2 | 93.1 | 15.1 | 12.7 | 2.0 |
| 1 0 −1 | 6.9071 | 12.81 | 2 | 18.7 | 0.3 | 18.2 | 2.3 |
| 0 0 6 | 4.5561 | 19.47 | 2 | 178.7 | 13.5 | 111.7 | 38.7 |
| 0 1 3 | 4.5209 | 19.62 | 4 | 84.4 | 5.9 | 4.3 | 0.1 |
| 1 0 5 | 4.1989 | 21.14 | 2 | 97.6 | 3.4 | 3.1 | 0.0 |
| 1 1 0 | 4.1844 | 21.22 | 4 | 42.6 | 1.3 | 4.7 | 0.1 |
| 1 1 −1 | 4.1578 | 21.35 | 4 | 78.6 | 4.3 | 67.8 | 23.8 |
| 0 1 4 | 4.1418 | 21.44 | 4 | 44.7 | 1.4 | 12.7 | 0.8 |
| 1 1 2 | 3.9627 | 22.42 | 4 | 74.7 | 3.5 | 23.8 | 2.7 |
| 0 0 7 | 3.9052 | 22.75 | 2 | 5.7 | 0.0 | 23.3 | 1.2 |
| 1 1 3 | 3.7535 | 23.68 | 4 | 69.4 | 2.7 | 13.1 | 0.7 |
| 1 1 −4 | 3.6251 | 24.54 | 4 | 45.8 | 1.1 | 81.0 | 26.0 |
| 1 1 4 | 3.5147 | 25.32 | 4 | 92.3 | 4.2 | 9.2 | 0.3 |
| 1 0 −7 | 3.5018 | 25.41 | 2 | 47.4 | 0.5 | 29.4 | 1.6 |
| 2 0 1 | 3.4612 | 25.72 | 2 | 40.4 | 0.4 | 51.9 | 4.9 |
| 2 0 −2 | 3.4535 | 25.78 | 2 | 123.6 | 3.6 | 14.4 | 0.4 |
| 0 1 6 | 3.4288 | 25.97 | 4 | 138.5 | 8.9 | 38.0 | 5.1 |
| 0 0 8 | 3.4171 | 26.06 | 2 | 0.4 | 0.0 | 27.4 | 1.3 |
| 1 1 5 | 3.2685 | 27.26 | 4 | 435.2 | 79.2 | 48.4 | 7.6 |
| 0 1 7 | 3.1242 | 28.55 | 4 | 72.0 | 2.0 | 14.2 | 0.6 |
| 2 0 4 | 3.0544 | 29.21 | 2 | 126.8 | 2.9 | 155.6 | 34.4 |
| 2 0 −5 | 3.0387 | 29.37 | 2 | 295.7 | 15.6 | 41.9 | 2.5 |
| 0 0 9 | 3.0374 | 29.38 | 2 | 470.4 | 39.5 | 218.6 | 67.1 |
| 1 0 8 | 3.0052 | 29.70 | 2 | 16.7 | 0.0 | 31.7 | 1.4 |
| 1 1 −7 | 2.9058 | 30.74 | 4 | 131.5 | 5.6 | 43.1 | 4.8 |
| 2 1 1 | 2.8825 | 31.00 | 4 | 315.6 | 31.7 | 69.0 | 12.1 |
| 2 1 −2 | 2.8780 | 31.05 | 4 | 303.5 | 29.2 | 75.2 | 14.3 |
| 0 1 8 | 2.8568 | 31.28 | 4 | 85.8 | 2.3 | 19.0 | 0.9 |
| 2 1 2 | 2.8218 | 31.68 | 4 | 79.4 | 1.9 | 12.4 | 0.4 |
| 2 1 3 | 2.7370 | 32.69 | 4 | 68.2 | 1.3 | 9.5 | 0.2 |
| 0 0 10 | 2.7337 | 32.73 | 2 | 131.6 | 2.4 | 23.9 | 0.7 |
| 2 1 −4 | 2.7282 | 32.80 | 4 | 67.7 | 1.3 | 12.8 | 0.4 |
| 2 1 4 | 2.6346 | 34.00 | 4 | 485.9 | 61.5 | 193.4 | 79.9 |
| 2 1 −5 | 2.6244 | 34.14 | 4 | 622.4 | 100.0 | 217.1 | 100.0 |
| 0 1 9 | 2.6236 | 34.15 | 4 | 314.2 | 25.5 | 81.2 | 14.0 |
| 0 2 0 | 2.6035 | 34.42 | 2 | 146.9 | 2.7 | 208.6 | 45.5 |
| 1 1 8 | 2.6028 | 34.43 | 4 | 237.4 | 14.3 | 30.0 | 1.9 |
| 2 1 5 | 2.5211 | 35.58 | 4 | 100.8 | 2.4 | 20.8 | 0.8 |
| 0 2 3 | 2.5033 | 35.84 | 4 | 176.7 | 7.2 | 56.3 | 6.1 |
| 1 2 −1 | 2.4362 | 36.87 | 4 | 194.2 | 8.2 | 82.4 | 12.5 |
| 0 1 10 | 2.4204 | 37.11 | 4 | 75.4 | 1.2 | 13.3 | 0.3 |
| 1 1 9 | 2.4185 | 37.15 | 4 | 80.4 | 1.4 | 12.6 | 0.3 |
| 1 2 2 | 2.3950 | 37.52 | 4 | 78.2 | 1.3 | 41.9 | 3.1 |
| 3 0 0 | 2.3436 | 38.38 | 2 | 41.8 | 0.2 | 54.4 | 2.5 |
| 1 1 −10 | 2.3258 | 38.68 | 4 | 302.2 | 17.9 | 29.7 | 1.5 |
| 1 2 −4 | 2.3141 | 38.89 | 4 | 312.3 | 18.9 | 88.8 | 13.2 |
| 2 1 7 | 2.2829 | 39.44 | 4 | 33.6 | 0.2 | 60.3 | 5.9 |
| 0 0 12 | 2.2781 | 39.53 | 2 | 151.0 | 2.1 | 63.0 | 3.2 |
| 2 1 −8 | 2.2720 | 39.64 | 4 | 47.7 | 0.4 | 46.1 | 3.4 |
| 0 2 6 | 2.2604 | 39.85 | 4 | 429.4 | 33.9 | 46.1 | 3.4 |
| 3 0 3 | 2.2384 | 40.26 | 2 | 58.8 | 0.3 | 50.1 | 2.0 |
| 1 2 5 | 2.2127 | 40.75 | 4 | 155.0 | 4.2 | 41.1 | 2.6 |
| 3 1 0 | 2.1371 | 42.25 | 4 | 67.3 | 0.7 | 58.8 | 5.0 |
| 1 1 11 | 2.1049 | 42.93 | 4 | 98.6 | 1.5 | 52.1 | 3.8 |
| 2 0 10 | 2.0994 | 43.05 | 2 | 611.2 | 28.9 | 23.8 | 0.4 |
| 1 2 −7 | 2.0893 | 43.27 | 4 | 96.7 | 1.4 | 40.9 | 2.3 |
| 2 0 −11 | 2.0875 | 43.31 | 2 | 300.2 | 6.9 | 29.4 | 0.6 |
| 0 1 12 | 2.0871 | 43.32 | 4 | 174.0 | 4.6 | 44.6 | 2.7 |
| 2 2 1 | 2.0806 | 43.46 | 4 | 224.4 | 7.6 | 20.5 | 0.6 |
| 2 2 −2 | 2.0789 | 43.50 | 4 | 99.4 | 1.5 | 7.5 | 0.1 |
| 3 1 3 | 2.0565 | 44.00 | 4 | 131.1 | 2.5 | 39.4 | 2.1 |
| 2 2 4 | 1.9814 | 45.76 | 4 | 367.0 | 18.1 | 37.4 | 1.8 |
| 2 2 −5 | 1.9771 | 45.86 | 4 | 131.7 | 2.3 | 65.7 | 5.4 |
| 0 2 9 | 1.9767 | 45.87 | 4 | 367.2 | 18.1 | 103.2 | 13.3 |
| 3 1 −6 | 1.9757 | 45.90 | 4 | 219.0 | 6.4 | 42.2 | 2.2 |
| 1 2 8 | 1.9677 | 46.09 | 4 | 123.1 | 2.0 | 22.9 | 0.7 |
| 2 1 10 | 1.9471 | 46.61 | 4 | 236.3 | 7.2 | 57.0 | 4.0 |
| 2 1 −11 | 1.9376 | 46.85 | 4 | 364.1 | 16.9 | 100.0 | 12.1 |
| 3 1 6 | 1.8964 | 47.93 | 4 | 123.3 | 1.8 | 17.0 | 0.3 |
| 1 2 −10 | 1.8396 | 49.51 | 4 | 371.3 | 15.5 | 100.7 | 11.1 |
| 2 1 −12 | 1.8383 | 49.55 | 4 | 114.5 | 1.5 | 24.7 | 0.7 |
| 0 0 15 | 1.8224 | 50.01 | 2 | 471.7 | 12.2 | 25.4 | 0.3 |
| 2 2 7 | 1.8181 | 50.13 | 4 | 105.9 | 1.2 | 37.5 | 1.5 |
| 3 1 −9 | 1.7933 | 50.88 | 4 | 253.0 | 6.8 | 43.3 | 2.0 |
| 4 0 −1 | 1.7607 | 51.89 | 2 | 659.7 | 22.0 | 129.6 | 8.5 |
| 2 0 13 | 1.7599 | 51.91 | 2 | 281.6 | 4.0 | 149.9 | 11.4 |
| 2 0 −14 | 1.7509 | 52.20 | 2 | 205.7 | 2.1 | 72.8 | 2.7 |
| 1 1 14 | 1.7464 | 52.35 | 4 | 37.2 | 0.1 | 103.1 | 10.6 |
| 3 2 0 | 1.7418 | 52.49 | 4 | 374.3 | 13.8 | 135.5 | 18.3 |
| 3 2 −3 | 1.7247 | 53.06 | 4 | 116.8 | 1.3 | 43.5 | 1.9 |
| 1 2 11 | 1.7242 | 53.07 | 4 | 116.0 | 1.3 | 26.4 | 0.7 |
| 0 1 15 | 1.7201 | 53.21 | 4 | 292.3 | 8.2 | 70.1 | 4.8 |
| 0 2 12 | 1.7144 | 53.40 | 4 | 101.4 | 1.0 | 57.9 | 3.3 |
| 3 1 9 | 1.7056 | 53.70 | 4 | 124.2 | 1.4 | 58.6 | 3.3 |
| 0 3 3 | 1.7050 | 53.72 | 4 | 120.1 | 1.3 | 50.4 | 2.4 |
| 3 2 3 | 1.6973 | 53.98 | 4 | 259.2 | 6.2 | 64.7 | 4.0 |
| 1 3 −1 | 1.6833 | 54.47 | 4 | 422.5 | 16.2 | 94.8 | 8.4 |
| 1 0 −16 | 1.6829 | 54.48 | 2 | 11.4 | 0.0 | 59.3 | 1.6 |
| 4 1 −1 | 1.6679 | 55.01 | 4 | 267.1 | 6.3 | 108.4 | 10.9 |
| 2 1 13 | 1.6673 | 55.03 | 4 | 199.5 | 3.5 | 86.1 | 6.8 |
| 2 1 −14 | 1.6596 | 55.31 | 4 | 345.9 | 10.5 | 140.8 | 18.2 |
| 3 2 −6 | 1.6510 | 55.62 | 4 | 265.5 | 6.1 | 86.1 | 6.7 |
| 4 0 5 | 1.6456 | 55.82 | 2 | 15.8 | 0.0 | 78.5 | 2.8 |
| 1 3 −4 | 1.6414 | 55.98 | 4 | 333.2 | 9.5 | 68.2 | 4.2 |
| 4 0 −7 | 1.6390 | 56.07 | 2 | 195.3 | 1.6 | 116.6 | 6.1 |
| 4 1 −4 | 1.6390 | 56.07 | 4 | 148.4 | 1.9 | 29.8 | 0.8 |
| 0 2 13 | 1.6359 | 56.18 | 4 | 45.6 | 0.2 | 37.7 | 1.3 |
| 2 2 10 | 1.6343 | 56.24 | 4 | 48.3 | 0.2 | 113.7 | 11.5 |
| 2 2 −11 | 1.6286 | 56.46 | 4 | 80.8 | 0.5 | 85.0 | 6.4 |
| 0 3 6 | 1.6219 | 56.71 | 4 | 204.7 | 3.5 | 46.3 | 1.9 |
| 1 2 −13 | 1.6095 | 57.19 | 4 | 126.9 | 1.3 | 78.7 | 5.4 |
| 1 3 5 | 1.6040 | 57.40 | 4 | 336.3 | 9.1 | 173.6 | 26.1 |
| 3 2 6 | 1.6039 | 57.40 | 4 | 132.9 | 1.4 | 18.8 | 0.3 |
| 3 1 −12 | 1.6017 | 57.49 | 4 | 78.3 | 0.5 | 63.8 | 3.5 |
| 1 1 −16 | 1.6013 | 57.51 | 4 | 56.2 | 0.3 | 55.0 | 2.6 |
| 3 0 12 | 1.5879 | 58.04 | 2 | 204.3 | 1.6 | 53.1 | 1.2 |
| 2 1 14 | 1.5869 | 58.08 | 4 | 75.7 | 0.4 | 48.8 | 2.0 |
| 4 1 5 | 1.5691 | 58.80 | 4 | 291.7 | 6.5 | 90.9 | 6.9 |
| 1 3 −7 | 1.5551 | 59.38 | 4 | 78.6 | 0.5 | 61.9 | 3.1 |
| 2 3 1 | 1.5515 | 59.54 | 4 | 145.8 | 1.6 | 29.6 | 0.7 |
| 2 3 −2 | 1.5508 | 59.56 | 4 | 169.2 | 2.1 | 45.2 | 1.7 |
| 3 2 −9 | 1.5401 | 60.02 | 4 | 187.7 | 2.6 | 67.0 | 3.6 |
| 4 0 8 | 1.5272 | 60.58 | 2 | 179.2 | 1.1 | 102.2 | 4.2 |
| 4 0 −10 | 1.5193 | 60.93 | 2 | 379.8 | 5.1 | 200.7 | 15.9 |
| 0 0 18 | 1.5187 | 60.96 | 2 | 155.6 | 0.9 | 83.2 | 2.7 |
| 2 3 4 | 1.5090 | 61.39 | 4 | 176.5 | 2.2 | 18.9 | 0.3 |
| 2 3 −5 | 1.5071 | 61.48 | 4 | 170.2 | 2.0 | 42.4 | 1.4 |
| 0 3 9 | 1.5070 | 61.48 | 4 | 87.6 | 0.5 | 61.3 | 2.9 |
| 1 3 8 | 1.5030 | 61.66 | 4 | 146.0 | 1.5 | 105.0 | 8.5 |
| 2 0 16 | 1.5026 | 61.68 | 2 | 52.8 | 0.1 | 136.9 | 7.3 |
| 2 0 −17 | 1.4957 | 62.00 | 2 | 5.1 | 0.0 | 78.4 | 2.4 |
| 0 2 15 | 1.4930 | 62.12 | 4 | 101.3 | 0.7 | 87.0 | 5.8 |
| 3 2 9 | 1.4835 | 62.56 | 4 | 308.6 | 6.3 | 142.6 | 15.4 |
| 4 1 8 | 1.4655 | 63.42 | 4 | 335.5 | 7.3 | 129.9 | 12.6 |
| 4 1 −10 | 1.4585 | 63.76 | 4 | 139.4 | 1.2 | 30.6 | 0.7 |
| 4 2 −1 | 1.4585 | 63.76 | 4 | 52.2 | 0.2 | 147.5 | 16.0 |
| 2 2 13 | 1.4580 | 63.78 | 4 | 171.0 | 1.9 | 70.3 | 3.6 |
| 0 1 18 | 1.4580 | 63.79 | 4 | 171.6 | 1.9 | 99.1 | 7.2 |
| 2 2 −14 | 1.4529 | 64.04 | 4 | 44.0 | 0.1 | 41.7 | 1.3 |
| 1 3 −10 | 1.4435 | 64.50 | 4 | 71.5 | 0.3 | 95.4 | 6.6 |
| 4 2 2 | 1.4412 | 64.62 | 4 | 158.9 | 1.6 | 55.8 | 2.3 |
| 2 1 −17 | 1.4376 | 64.80 | 4 | 135.6 | 1.1 | 72.3 | 3.8 |
| 2 3 7 | 1.4330 | 65.03 | 4 | 151.1 | 1.4 | 62.3 | 2.8 |
| 1 0 −19 | 1.4260 | 65.39 | 2 | 16.9 | 0.0 | 80.6 | 2.3 |
| 3 1 −15 | 1.4246 | 65.46 | 4 | 35.1 | 0.1 | 93.7 | 6.2 |
| 3 2 −12 | 1.4136 | 66.04 | 4 | 163.2 | 1.6 | 80.3 | 4.5 |
| 1 2 −16 | 1.4133 | 66.05 | 4 | 231.4 | 3.2 | 114.9 | 9.3 |
| 3 3 0 | 1.3948 | 67.05 | 4 | 198.5 | 2.3 | 47.1 | 1.5 |
| 4 2 5 | 1.3910 | 67.25 | 4 | 236.0 | 3.2 | 52.9 | 1.9 |
| 4 2 −7 | 1.3870 | 67.47 | 4 | 336.6 | 6.4 | 38.0 | 1.0 |
| 1 3 11 | 1.3857 | 67.54 | 4 | 268.3 | 4.1 | 76.4 | 4.0 |
| 0 3 12 | 1.3806 | 67.83 | 4 | 97.6 | 0.5 | 70.1 | 3.3 |
| 3 3 3 | 1.3716 | 68.33 | 4 | 94.5 | 0.5 | 44.4 | 1.3 |
| 5 1 −2 | 1.3584 | 69.09 | 4 | 114.6 | 0.7 | 59.9 | 2.4 |
| 3 2 12 | 1.3556 | 69.25 | 4 | 76.5 | 0.3 | 46.7 | 1.4 |
| 3 1 15 | 1.3516 | 69.49 | 4 | 159.2 | 1.3 | 44.0 | 1.3 |
| 4 1 11 | 1.3494 | 69.62 | 4 | 183.8 | 1.8 | 56.2 | 2.1 |
| 3 3 −6 | 1.3468 | 69.77 | 4 | 110.0 | 0.6 | 85.7 | 4.8 |

### Limits

As a test, six supercells were drawn from the harmonic phonons' own distribution of displacements, with zero-point motion. This is the rms force that the harmonic constants miss in them, as a share of the whole, at the first of 100, 300 and 600 K where it passes 40%. The test's supercell is smaller than the phonons', and has harmonic constants of its own. A large share need not shift an element's mean frequency much.

| T (K) | All atoms of F2 | O | Ti | Mn | Se |
| --- | --- | --- | --- | --- | --- |
| 600 | 36% | 34% | 30% | 46% | 35% |

Texture, absorption, anomalous scattering and diffuse scattering are left out. Each ordering is periodic, so lines that come only from its order would be weaker, broader or absent in a disordered sample. The neutron pattern is the nuclei's alone, with no magnetic lines. For Mn in F2 46% of the rms force isn't harmonic at 600 K, so that element's motion is rough from there. No separate long-range electric term is added to the phonons, so the splitting of longitudinal from transverse optical modes is missing at Γ and rough near it. Fluorescence from Mn would raise the background at this wavelength (copper Kα₁).

## Local structure and the atoms' vibrations of polymorph F2

The phonons here are calculated in the learned interatomic potential that was used for the structure search.

Total scattering and X-ray absorption fine structure see distances between atoms, blurred by vibration. Neighbours tend to move together, so the blur is less than their separate motions would give. For two atoms joined by the unit vector d, the mean square relative displacement is σ² = d·U₁·d + d·U₂·d − 2⟨(d·u₁)(d·u₂)⟩, where U is an atom's own mean square displacement and the last term is summed over all the phonons with their phases.

Polymorph F2's values are those of ordering F2-1 (P2_1, 54 atoms) alone. It stands for 100% of the weight at 300 K, which is its own and that of any other orderings that weren't calculated and are assigned to it. It is periodic, so disorder among the sites isn't included.

### Polymorph F2

The phonons are the learned potential's, from a supercell of 2322 atoms and a mesh of 14×10×2 wave vectors. Distances are those of its static structure, with no thermal expansion.

#### Near contacts

Each row is a set of contacts that symmetry makes equal, in the first shell of its two elements. Two elements are listed if their shortest distance is within 1.25 times the larger of their nearest-neighbour distances. A shell ends at the widest gap in their distances that begins within 1.35 times the shortest. σ² is in Å². The last column is the share of the two atoms' separate motion at 300 K that their moving together removes.

| Pair | Length (Å) | In the primitive cell | σ² at 20 K | σ² at 100 K | σ² at 200 K | σ² at 300 K | σ² at 450 K | σ² at 600 K | Correlation |
| --- | --- | --- | --- | --- | --- | --- | --- | --- | --- |
| Ti–O | 1.802 | 2 | 0.0021 | 0.0022 | 0.0022 | 0.0024 | 0.0029 | 0.0034 | 79% |
| Ti–O | 1.804 | 2 | 0.0022 | 0.0022 | 0.0022 | 0.0024 | 0.0029 | 0.0035 | 79% |
| Ti–O | 1.828 | 2 | 0.0024 | 0.0025 | 0.0027 | 0.0031 | 0.0039 | 0.0048 | 80% |
| Ti–O | 1.833 | 2 | 0.0023 | 0.0023 | 0.0024 | 0.0026 | 0.0031 | 0.0038 | 84% |
| Ti–O | 1.840 | 2 | 0.0025 | 0.0026 | 0.0029 | 0.0033 | 0.0042 | 0.0052 | 82% |
| Ti–O | 1.871 | 2 | 0.0026 | 0.0027 | 0.0029 | 0.0034 | 0.0043 | 0.0053 | 72% |
| Ti–O | 1.871 | 2 | 0.0026 | 0.0027 | 0.0029 | 0.0033 | 0.0042 | 0.0052 | 72% |
| Ti–O | 1.905 | 2 | 0.0027 | 0.0028 | 0.0031 | 0.0036 | 0.0045 | 0.0057 | 72% |
| Ti–O | 1.910 | 2 | 0.0028 | 0.0028 | 0.0031 | 0.0036 | 0.0046 | 0.0057 | 71% |
| Mn–O | 2.025 | 2 | 0.0031 | 0.0032 | 0.0037 | 0.0044 | 0.0058 | 0.0073 | 77% |
| Mn–O | 2.054 | 2 | 0.0033 | 0.0036 | 0.0045 | 0.0056 | 0.0077 | 0.0098 | 76% |
| Mn–O | 2.088 | 2 | 0.0037 | 0.0039 | 0.0047 | 0.0059 | 0.0081 | 0.0104 | 70% |
| Mn–O | 2.089 | 2 | 0.0037 | 0.0039 | 0.0047 | 0.0060 | 0.0081 | 0.0105 | 70% |
| Mn–O | 2.129 | 2 | 0.0039 | 0.0043 | 0.0054 | 0.0070 | 0.0097 | 0.0126 | 58% |
| Mn–O | 2.132 | 2 | 0.0040 | 0.0043 | 0.0055 | 0.0071 | 0.0099 | 0.0128 | 58% |
| Mn–O | 2.166 | 2 | 0.0043 | 0.0047 | 0.0060 | 0.0079 | 0.0110 | 0.0142 | 54% |
| Mn–O | 2.169 | 2 | 0.0043 | 0.0047 | 0.0061 | 0.0079 | 0.0111 | 0.0144 | 53% |
| Ti–Se | 2.650 | 2 | 0.0025 | 0.0029 | 0.0041 | 0.0057 | 0.0081 | 0.0107 | 58% |
| Ti–Se | 2.665 | 2 | 0.0025 | 0.0029 | 0.0043 | 0.0059 | 0.0085 | 0.0111 | 58% |
| Ti–Se | 2.691 | 2 | 0.0024 | 0.0029 | 0.0043 | 0.0059 | 0.0085 | 0.0111 | 54% |
| Ti–Se | 2.694 | 2 | 0.0025 | 0.0029 | 0.0043 | 0.0060 | 0.0086 | 0.0113 | 54% |
| Ti–Se | 2.707 | 2 | 0.0026 | 0.0032 | 0.0049 | 0.0069 | 0.0099 | 0.0131 | 55% |
| Ti–Se | 2.708 | 2 | 0.0026 | 0.0031 | 0.0046 | 0.0064 | 0.0092 | 0.0121 | 56% |
| Ti–Se | 2.783 | 2 | 0.0031 | 0.0042 | 0.0068 | 0.0096 | 0.0141 | 0.0186 | 38% |
| Ti–Se | 2.807 | 2 | 0.0033 | 0.0046 | 0.0074 | 0.0107 | 0.0156 | 0.0206 | 35% |
| Ti–Se | 2.857 | 2 | 0.0034 | 0.0048 | 0.0080 | 0.0114 | 0.0168 | 0.0222 | 41% |
| Mn–Se | 2.565 | 2 | 0.0024 | 0.0028 | 0.0040 | 0.0055 | 0.0078 | 0.0103 | 77% |
| Mn–Se | 2.600 | 2 | 0.0026 | 0.0029 | 0.0043 | 0.0060 | 0.0086 | 0.0114 | 67% |
| Mn–Se | 2.622 | 2 | 0.0029 | 0.0036 | 0.0057 | 0.0080 | 0.0117 | 0.0154 | 69% |
| Mn–Se | 2.623 | 2 | 0.0027 | 0.0033 | 0.0051 | 0.0072 | 0.0104 | 0.0137 | 57% |
| Mn–Se | 2.629 | 2 | 0.0028 | 0.0033 | 0.0049 | 0.0068 | 0.0099 | 0.0131 | 66% |
| Mn–Se | 2.641 | 2 | 0.0029 | 0.0037 | 0.0057 | 0.0081 | 0.0119 | 0.0156 | 56% |
| Mn–Se | 2.641 | 2 | 0.0028 | 0.0033 | 0.0051 | 0.0071 | 0.0103 | 0.0136 | 64% |
| Mn–Se | 2.642 | 2 | 0.0029 | 0.0035 | 0.0054 | 0.0076 | 0.0110 | 0.0146 | 58% |
| Mn–Se | 2.645 | 2 | 0.0029 | 0.0036 | 0.0055 | 0.0077 | 0.0112 | 0.0148 | 63% |
| Mn–Se | 2.652 | 2 | 0.0028 | 0.0034 | 0.0052 | 0.0073 | 0.0106 | 0.0140 | 56% |
| Mn–Se | 2.670 | 2 | 0.0029 | 0.0036 | 0.0056 | 0.0079 | 0.0116 | 0.0153 | 55% |
| Mn–Se | 2.676 | 2 | 0.0030 | 0.0038 | 0.0059 | 0.0084 | 0.0123 | 0.0162 | 60% |
| Mn–Se | 2.686 | 2 | 0.0034 | 0.0044 | 0.0071 | 0.0101 | 0.0148 | 0.0196 | 63% |
| Mn–Se | 2.688 | 2 | 0.0032 | 0.0041 | 0.0066 | 0.0094 | 0.0137 | 0.0181 | 54% |
| Mn–Se | 2.698 | 2 | 0.0032 | 0.0041 | 0.0065 | 0.0092 | 0.0135 | 0.0178 | 63% |
| Mn–Se | 2.699 | 2 | 0.0030 | 0.0039 | 0.0062 | 0.0088 | 0.0129 | 0.0170 | 50% |
| Mn–Se | 2.700 | 2 | 0.0032 | 0.0041 | 0.0065 | 0.0093 | 0.0136 | 0.0180 | 60% |
| Mn–Se | 2.705 | 2 | 0.0035 | 0.0046 | 0.0075 | 0.0107 | 0.0158 | 0.0209 | 59% |
| Mn–Se | 2.722 | 2 | 0.0034 | 0.0046 | 0.0074 | 0.0106 | 0.0156 | 0.0207 | 60% |
| Mn–Se | 2.728 | 2 | 0.0035 | 0.0047 | 0.0078 | 0.0111 | 0.0164 | 0.0217 | 59% |
| Mn–Se | 2.740 | 2 | 0.0035 | 0.0048 | 0.0079 | 0.0114 | 0.0167 | 0.0221 | 56% |
| Mn–Se | 2.746 | 2 | 0.0035 | 0.0048 | 0.0080 | 0.0115 | 0.0169 | 0.0224 | 53% |
| Mn–Se | 2.894 | 2 | 0.0046 | 0.0076 | 0.0135 | 0.0198 | 0.0293 | 0.0389 | 25% |
| Mn–Se | 2.895 | 2 | 0.0046 | 0.0076 | 0.0135 | 0.0198 | 0.0293 | 0.0389 | 26% |
| Mn–Se | 2.935 | 2 | 0.0055 | 0.0111 | 0.0204 | 0.0301 | 0.0449 | 0.0596 | 7% |
| Mn–Se | 2.936 | 2 | 0.0053 | 0.0103 | 0.0189 | 0.0279 | 0.0415 | 0.0551 | 9% |
| Se–Se | 2.352 | 2 | 0.0015 | 0.0015 | 0.0019 | 0.0025 | 0.0035 | 0.0046 | 86% |
| Se–Se | 2.376 | 2 | 0.0016 | 0.0017 | 0.0022 | 0.0028 | 0.0040 | 0.0052 | 83% |
| Se–Se | 2.378 | 2 | 0.0016 | 0.0017 | 0.0022 | 0.0028 | 0.0040 | 0.0052 | 85% |
| Se–Se | 2.379 | 2 | 0.0016 | 0.0017 | 0.0022 | 0.0029 | 0.0041 | 0.0053 | 84% |
| Se–Se | 2.387 | 2 | 0.0017 | 0.0018 | 0.0024 | 0.0032 | 0.0045 | 0.0059 | 81% |
| Se–Se | 2.390 | 2 | 0.0017 | 0.0018 | 0.0024 | 0.0033 | 0.0046 | 0.0060 | 80% |

Where a shell is narrow, a measurement sees its thermal σ² and the static variance of its lengths added together. By kind, and split at any gap of over 0.2 Å, these are:

| Pair | Contacts in the primitive cell | Mean length (Å) | Static variance (Å²) | Thermal σ² at 20 K (Å²) | At 300 K | Range of lengths (Å) | Range of σ² at 300 K |
| --- | --- | --- | --- | --- | --- | --- | --- |
| Ti–O | 18 | 1.852 | 0.0014 | 0.0025 | 0.0031 | 1.802 to 1.910 | 0.0024 to 0.0036 |
| Mn–O | 16 | 2.107 | 0.0023 | 0.0038 | 0.0065 | 2.025 to 2.169 | 0.0044 to 0.0079 |
| Ti–Se | 18 | 2.729 | 0.0044 | 0.0028 | 0.0076 | 2.650 to 2.857 | 0.0057 to 0.0114 |
| Mn–Se | 52 | 2.707 | 0.0097 | 0.0033 | 0.0111 | 2.565 to 2.936 | 0.0055 to 0.0301 |
| Se–Se | 12 | 2.377 | 0.0002 | 0.0016 | 0.0029 | 2.352 to 2.390 | 0.0025 to 0.0033 |

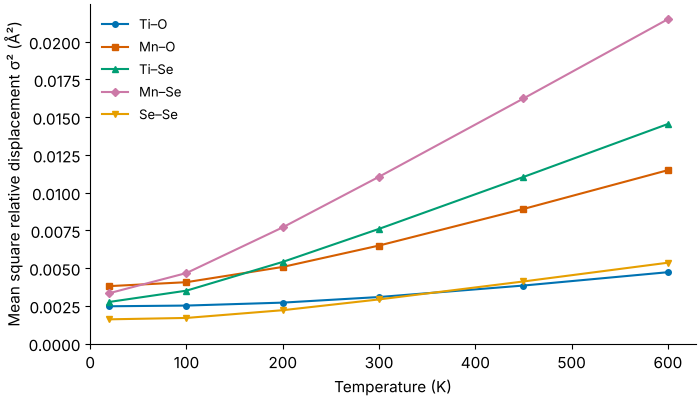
The mean σ² of each kind of near contact in F2. A stiff bond has a small value that rises slowly.

#### Pair distribution

Every pair within 13.5 Å adds a Gaussian of variance σ² at its distance. With ρᵢⱼ(r) the pairs of two elements per Å and per atom, each counted from both of its atoms, ρ the atoms per Å³ and w an element's weight, G(r) = Σ wᵢ·wⱼ·ρᵢⱼ(r)/(⟨w⟩²·r) − 4πr·ρ. Here ρ = 1/18.317. For X-rays w is taken as the atomic number, and for neutrons it is the natural element's scattering length in pymatgen's table. That length is negative for Mn and Ti, whose pairs with the other elements give negative peaks. At 300 K, in 1/Å²:

| r (Å) | X-rays | neutrons |
| --- | --- | --- |
| 1.20 | −0.82 | −0.82 |
| 1.30 | −0.89 | −0.89 |
| 1.40 | −0.96 | −0.96 |
| 1.50 | −1.03 | −1.03 |
| 1.60 | −1.10 | −1.10 |
| 1.70 | −1.13 | −1.37 |
| 1.80 | −0.73 | −3.96 |
| 1.90 | −0.85 | −3.73 |
| 2.00 | −1.08 | −2.86 |
| 2.10 | −1.06 | −3.39 |
| 2.20 | −1.28 | −2.57 |
| 2.30 | −0.53 | 0.77 |
| 2.40 | 0.71 | 4.06 |
| 2.50 | −0.49 | −2.85 |
| 2.60 | 1.72 | −7.57 |
| 2.70 | 2.46 | −8.61 |
| 2.80 | 0.48 | −4.51 |
| 2.90 | −0.86 | −1.46 |
| 3.00 | −1.13 | 0.58 |
| 3.10 | −0.87 | 2.65 |
| 3.20 | −0.38 | 4.33 |
| 3.30 | 0.26 | 5.99 |
| 3.40 | 1.03 | 7.77 |
| 3.50 | 1.58 | 8.38 |
| 3.60 | 1.24 | 6.54 |
| 3.70 | 0.50 | 3.44 |
| 3.80 | 0.19 | 0.93 |
| 3.90 | 0.65 | −0.20 |
| 4.00 | 1.18 | −0.79 |
| 4.10 | 0.97 | −1.88 |
| 4.20 | 0.27 | −2.94 |
| 4.30 | −0.19 | −3.06 |
| 4.40 | −0.55 | −2.22 |
| 4.50 | −0.98 | −2.13 |
| 4.60 | −1.23 | −3.33 |
| 4.70 | −1.27 | −4.46 |
| 4.80 | −1.23 | −4.62 |
| 4.90 | −1.12 | −3.92 |
| 5.00 | −0.84 | −2.45 |
| 5.10 | −0.25 | 0.06 |
| 5.20 | 0.25 | 2.29 |
| 5.30 | 0.28 | 2.63 |
| 5.40 | 0.17 | 1.97 |
| 5.50 | 0.31 | 2.13 |
| 5.60 | 0.64 | 2.59 |
| 5.70 | 0.93 | 2.22 |
| 5.80 | 0.97 | 1.51 |
| 5.90 | 0.61 | 0.89 |
| 6.00 | −0.11 | 0.62 |
| 6.10 | −0.73 | 1.15 |
| 6.20 | −0.70 | 2.23 |
| 6.30 | −0.26 | 2.90 |
| 6.40 | 0.16 | 2.35 |
| 6.50 | 0.57 | 0.69 |
| 6.60 | 0.85 | −0.99 |
| 6.70 | 0.70 | −1.46 |
| 6.80 | 0.18 | −0.71 |
| 6.90 | −0.14 | 0.22 |
| 7.00 | 0.05 | 0.33 |
| 7.10 | 0.20 | −1.01 |
| 7.20 | 0.00 | −2.56 |
| 7.30 | −0.43 | −3.16 |
| 7.40 | −0.83 | −3.29 |
| 7.50 | −0.96 | −3.39 |
| 7.60 | −0.73 | −2.67 |
| 7.70 | −0.28 | −0.63 |
| 7.80 | 0.15 | 1.06 |
| 7.90 | 0.31 | 0.98 |
| 8.00 | 0.23 | −0.09 |

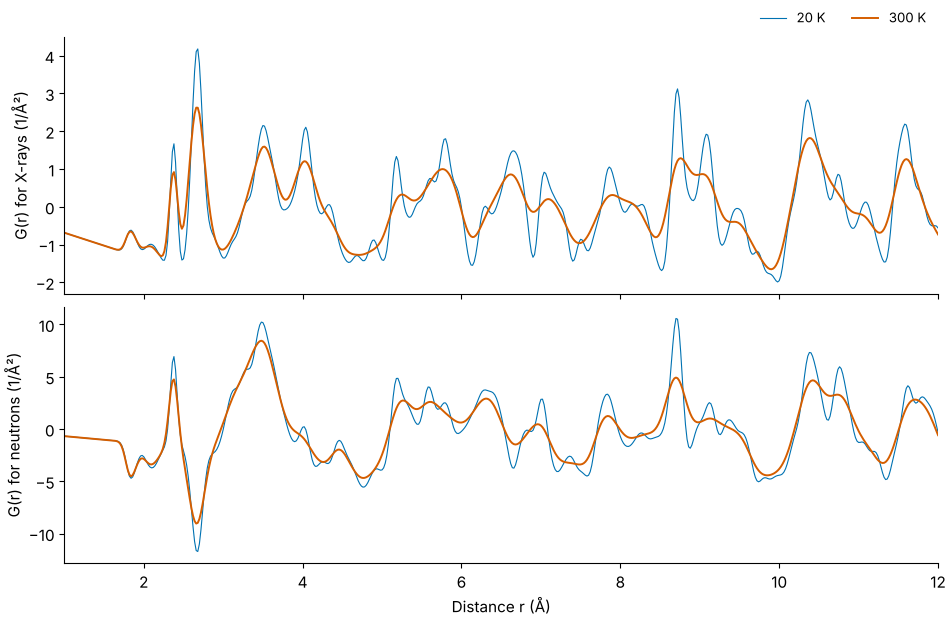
The reduced pair distribution function of F2 at 20 and 300 K, weighted for X-rays and for neutrons. The peaks' widths come from harmonic vibration alone, with no instrument's blur.

#### Kinetic energies and isotopes

An atom's kinetic energy K is half of its share of every mode's energy, and its mean force constant is its mass times its mean square angular frequency. K exceeds the classical 3kT/2 by an amount that, when hot, goes as the force constant over the mass, so among one element's sites the stiffest draws the heavy isotopes most. Modes too soft to count elsewhere are given their classical energy here. For a nominal isotope one unit heavier than the element's mean mass m, whether or not it has one, ln β = (K/kT − 3/2)/(m + 1), to first order in the mass. For the first site below at 300 K that is (52.153/25.852 − 1.5)/(16.00 + 1) = 30.44×10⁻³. Between two phases at equilibrium the difference of their 1000 ln β is the vibrational part of the fractionation, per thousand. In the heaviest elements the nucleus's size matters more.

| Element | Atoms | Nearest neighbour (Å) | K at 20 K (meV) | K at 300 K | K at 600 K | Force constant (N/m) | 1000 ln β at 300 K | At 600 K |
| --- | --- | --- | --- | --- | --- | --- | --- | --- |
| O | 2 | 1.833 | 37.748 | 52.153 | 84.796 | 189 | 30.44 | 8.24 |
| O | 2 | 1.828 | 35.367 | 51.450 | 84.514 | 183 | 28.84 | 7.92 |
| O | 2 | 1.802 | 36.370 | 51.192 | 84.275 | 176 | 28.25 | 7.64 |
| O | 2 | 1.804 | 36.308 | 51.136 | 84.240 | 175 | 28.12 | 7.60 |
| O | 2 | 1.871 | 37.153 | 51.428 | 84.358 | 177 | 28.79 | 7.74 |
| O | 2 | 1.871 | 37.105 | 51.386 | 84.332 | 177 | 28.69 | 7.71 |
| Ti | 2 | 1.828 | 28.314 | 47.166 | 82.023 | 347 | 6.64 | 1.77 |
| Ti | 2 | 1.804 | 28.014 | 46.773 | 81.802 | 330 | 6.33 | 1.68 |
| Ti | 2 | 1.802 | 27.957 | 46.748 | 81.789 | 329 | 6.31 | 1.68 |
| Mn | 2 | 2.025 | 15.512 | 41.453 | 78.928 | 121 | 1.85 | 0.47 |
| Mn | 2 | 2.600 | 13.986 | 40.680 | 78.518 | 84 | 1.32 | 0.33 |
| Mn | 2 | 2.089 | 14.161 | 40.876 | 78.624 | 94 | 1.45 | 0.37 |
| Mn | 2 | 2.641 | 13.909 | 40.649 | 78.501 | 83 | 1.29 | 0.33 |
| Mn | 2 | 2.623 | 13.741 | 40.610 | 78.482 | 81 | 1.27 | 0.32 |
| Mn | 2 | 2.088 | 14.230 | 40.893 | 78.633 | 94 | 1.46 | 0.37 |
| Se | 2 | 2.376 | 14.488 | 40.894 | 78.629 | 135 | 1.02 | 0.26 |
| Se | 2 | 2.352 | 14.793 | 41.076 | 78.723 | 147 | 1.11 | 0.28 |
| Se | 2 | 2.376 | 13.952 | 40.803 | 78.583 | 129 | 0.98 | 0.25 |
| Se | 2 | 2.352 | 13.259 | 40.737 | 78.552 | 125 | 0.95 | 0.24 |
| Se | 2 | 2.390 | 14.450 | 40.848 | 78.605 | 132 | 1.00 | 0.25 |
| Se | 2 | 2.378 | 13.301 | 40.649 | 78.505 | 119 | 0.91 | 0.23 |
| Se | 2 | 2.390 | 13.220 | 40.575 | 78.467 | 115 | 0.87 | 0.22 |
| Se | 2 | 2.379 | 13.362 | 40.659 | 78.510 | 120 | 0.91 | 0.23 |
| Se | 2 | 2.378 | 13.233 | 40.748 | 78.557 | 126 | 0.95 | 0.24 |
| Se | 2 | 2.387 | 14.619 | 40.905 | 78.634 | 136 | 1.03 | 0.26 |
| Se | 2 | 2.379 | 13.375 | 40.773 | 78.570 | 128 | 0.97 | 0.25 |
| Se | 2 | 2.387 | 13.234 | 40.574 | 78.466 | 115 | 0.87 | 0.22 |

### Limits

As a test, six supercells were drawn from the harmonic phonons' own distribution of displacements, with zero-point motion. This is the rms force that the harmonic constants miss in them, as a share of the whole, at the first of 100, 300 and 600 K where it passes 40%. The test's supercell is smaller than the phonons', and has harmonic constants of its own. A large share need not shift an element's mean frequency much.

| T (K) | All atoms of F2 | O | Ti | Mn | Se |
| --- | --- | --- | --- | --- | --- |
| 600 | 36% | 34% | 30% | 46% | 35% |

The motion is harmonic, so the peaks are symmetric. These values have no error bar of their own. The potential has no spins, so magnetic order, its heat capacity and its coupling to the lattice are left out. For Mn in F2 46% of the rms force isn't harmonic at 600 K, so that element's motion is rough from there. No separate long-range electric term is added to the phonons, so the splitting of longitudinal from transverse optical modes is missing at Γ and rough near it.
